# Simulated properties of Ba3Ta4Ga13, polymorph F1-4

Ba3Ta4Ga13 is treated as an alloy, with no charges. A structure search gave the polymorphs and their orderings their names. “The learned potential” is the interatomic potential of that search. These logs supplement a report on the compound, whose other calculations supply the inputs that aren't derived here.

F1-4, an ordered state, as partly relaxed in r²SCAN+rVV10 with no U, in fractional coordinates:
Cm; a 48.486, b 4.309, c 8.225, α 90.0, β 92.3, γ 90.0
Ba 2a 0.414 0.000 0.813
Ba 2a 0.005 0.000 0.338
Ba 2a 0.143 0.000 0.888
Ba 2a 0.011 0.500 0.836
Ba 2a 0.370 0.000 0.305
Ba 2a 0.105 0.000 0.356
Ta 2a 0.204 0.500 0.444
Ta 2a 0.291 0.000 0.952
Ta 2a 0.237 0.000 0.265
Ta 2a 0.308 0.500 0.765
Ta 2a 0.266 0.500 0.103
Ta 2a 0.208 0.500 0.092
Ta 2a 0.262 0.500 0.447
Ta 2a 0.252 0.500 0.774
Ga 2a 0.319 0.500 0.437
Ga 2a 0.063 0.000 0.008
Ga 2a 0.462 0.500 0.665
Ga 2a 0.363 0.500 0.651
Ga 2a 0.181 0.000 0.234
Ga 2a 0.147 0.500 0.543
Ga 2a 0.174 0.000 0.547
Ga 2a 0.345 0.000 0.839
Ga 2a 0.452 0.000 0.480
Ga 2a 0.229 0.000 0.598
Ga 2a 0.370 0.500 0.980
Ga 2a 0.064 0.000 0.691
Ga 2a 0.152 0.500 0.210
Ga 2a 0.323 0.500 0.113
Ga 2a 0.233 0.000 0.940
Ga 2a 0.097 0.500 0.021
Ga 2a 0.294 0.000 0.286
Ga 2a 0.418 0.500 0.156
Ga 2a 0.053 0.500 0.507
Ga 2a 0.452 0.000 0.165
Ga 2a 0.195 0.500 0.776
Ga 2a 0.098 0.500 0.697
Ga 2a 0.417 0.500 0.480
Ga 2a 0.053 0.500 0.188
Ga 2a 0.464 0.500 0.989
Ga 2a 0.283 0.000 0.619
Ba has 18 to 21 neighbours at 3.25–4.83 Å (uncounted ones from 4.00); Ta has 8 to 12 neighbours at 2.65–3.38 Å (uncounted ones from 2.92); Ga has 5 to 10 neighbours at 2.54–4.06 Å (uncounted ones from 2.75).

A calculation below may use another cell or other axes, or relax the structure again.

## Charges and bonding of Ba3Ta4Ga13 in polymorph F1-4

It is one ordered structure, in space group Cm.

Bader's analysis divides space at the surfaces across which the electron density has no gradient, so that each nucleus has a basin. The basins were found in the density of all electrons, rebuilt from the projector-augmented waves, with the weights of Yu and Trinkle in critic2. The smooth valence density was then added up in them, since a grid can't resolve the cusps at the nuclei.

The cell has 40 atoms, and these vectors in Å, which fix the axes x, y and z and all fractional coordinates: a₁ = (0.0000, 4.3091, 0.0000); a₂ = (-0.3309, 0.0000, 8.2183); a₃ = (24.2431, -2.1545, 0.0000). The density is that of r²SCAN+rVV10 in VASP at 600 eV, on an 8×4×2 mesh of k-points, and is tabulated on a grid of 72×144×432 points.

```
       N       E                     dE             d eps       ncg     rms          rms(c)
DAV:   1    -0.868511634399E+03   -0.86851E+03   -0.89443E-04 22830   0.364E-01    0.109E-01
DAV:   2    -0.868512199861E+03   -0.56546E-03   -0.44183E-03 20880   0.417E-01    0.141E-01
DAV:   3    -0.868511591845E+03    0.60802E-03   -0.29130E-03 21195   0.327E-01    0.150E-01
DAV:   4    -0.868511635433E+03   -0.43588E-04   -0.18181E-04 20700   0.418E-02    0.148E-01
DAV:   5    -0.868511683300E+03   -0.47867E-04   -0.23684E-04 19815   0.956E-02    0.159E-01
DAV:   6    -0.868511696133E+03   -0.12833E-04   -0.26741E-05 17535   0.194E-02    0.163E-01
DAV:   7    -0.868511711929E+03   -0.15796E-04   -0.85621E-06 13500   0.190E-02    0.162E-01
DAV:   8    -0.868511642566E+03    0.69363E-04   -0.50285E-04 16800   0.118E-01    0.146E-01
DAV:   9    -0.868511714194E+03   -0.71627E-04   -0.28619E-04 27615   0.186E-01    0.148E-01
DAV:  10    -0.868511677447E+03    0.36747E-04   -0.68424E-05 20550   0.103E-01    0.129E-01
DAV:  11    -0.868511671127E+03    0.63203E-05   -0.18762E-05 13545   0.407E-02
   1 F= -.86851167E+03 E0= -.86847051E+03  d E =-.823251E-01
```

This is critic2's table, with the atoms in order of atomic number. Volumes are in bohr³, each of 0.14818 Å³. The last column has the valence electrons in each basin, and the columns cp, ncp and mult, which label the sites, aren't used. Nor are Pop and Lap, the sums of the whole density and its Laplacian, which the cusps spoil.

```
* Integrated atomic properties
# Integrable properties 1 to 4
# Id   cp   ncp   Name  Z   mult     Volume            Pop             Lap          electrons
  1    1    1      Ga   31  --   1.40767626E+02  3.42427951E+01  3.22187272E-01  1.33781562E+01
  2    2    2      Ga   31  --   1.56617580E+02  3.06002294E+01 -5.45222486E-01  1.33183382E+01
  3    3    3      Ga   31  --   1.74298677E+02  3.04412629E+01 -1.42076484E-01  1.35483922E+01
  4    4    4      Ga   31  --   1.63136082E+02  3.13156271E+01  3.34701524E-01  1.34262461E+01
  5    5    5      Ga   31  --   1.24679221E+02  3.13075096E+01 -3.44412099E-01  1.35544054E+01
  6    6    6      Ga   31  --   1.38601851E+02  3.02266199E+01  2.25306180E-02  1.33180431E+01
  7    7    7      Ga   31  --   1.24942456E+02  3.01855903E+01  2.36457720E-01  1.34307552E+01
  8    8    8      Ga   31  --   1.35268074E+02  3.24330845E+01 -8.59453983E-02  1.33596349E+01
  9    9    9      Ga   31  --   1.56101864E+02  3.03404129E+01 -2.85101431E-01  1.32950827E+01
  10   10   10     Ga   31  --   1.06456180E+02  3.04199811E+01  6.41285942E-01  1.34288705E+01
  11   11   11     Ga   31  --   1.44194026E+02  3.03425814E+01 -1.95603437E-01  1.33186631E+01
  12   12   12     Ga   31  --   1.56684122E+02  3.00138591E+01 -5.31772677E-02  1.33025162E+01
  13   13   13     Ga   31  --   1.47138297E+02  3.07965214E+01  1.99310389E-01  1.34027587E+01
  14   14   14     Ga   31  --   1.29550341E+02  3.18052830E+01  2.16944627E-01  1.33523552E+01
  15   15   15     Ga   31  --   1.16076658E+02  3.05487236E+01 -1.57721499E+00  1.35769019E+01
  16   16   16     Ga   31  --   1.50112484E+02  5.05319385E+01  2.87190845E+00  1.33411597E+01
  17   17   17     Ga   31  --   1.21837763E+02  3.19652348E+01  9.47149517E-01  1.34603231E+01
  18   18   18     Ga   31  --   1.50559567E+02  3.04739304E+01 -6.15155113E-01  1.32986650E+01
  19   19   19     Ga   31  --   1.74910379E+02  3.32228354E+01  3.32439206E-01  1.35239249E+01
  20   20   20     Ga   31  --   1.56363724E+02  3.06905349E+01 -1.96228133E-01  1.33189838E+01
  21   21   21     Ga   31  --   1.43449445E+02  3.05593036E+01 -2.38628148E-02  1.34615974E+01
  22   22   22     Ga   31  --   1.47280881E+02  3.21245563E+01 -1.85834467E+00  1.32809377E+01
  23   23   23     Ga   31  --   1.56644955E+02  3.69870920E+01  8.21204550E-01  1.33375046E+01
  24   24   24     Ga   31  --   1.74248922E+02  3.11776508E+01 -7.89732009E-01  1.35220157E+01
  25   25   25     Ga   31  --   1.73756001E+02  3.02584263E+01 -3.82008058E-01  1.35279704E+01
  26   26   26     Ga   31  --   1.08804148E+02  3.02364963E+01 -1.23793661E-01  1.33406452E+01
  27   27   27     Ba   56  --   1.76390892E+02  5.35149813E+01  1.20824771E-01  8.86290962E+00
  28   28   28     Ba   56  --   1.96654853E+02  5.28807275E+01  5.21579237E-01  8.79066027E+00
  29   29   29     Ba   56  --   1.77220303E+02  5.52645694E+01 -3.33514780E-01  8.84795689E+00
  30   30   30     Ba   56  --   1.97089900E+02  5.29381576E+01  3.35631941E-01  8.78994375E+00
  31   31   31     Ba   56  --   1.83334039E+02  5.30686785E+01  6.75066621E-01  8.79747481E+00
  32   32   32     Ba   56  --   1.77113897E+02  5.27710110E+01 -2.93119470E-01  8.83743904E+00
  33   33   33     Ta   73  --   1.13713330E+02  7.02816662E+01  4.75900303E-01  1.24911881E+01
  34   34   34     Ta   73  --   1.16243090E+02  7.37673994E+01  4.65628043E-02  1.26729645E+01
  35   35   35     Ta   73  --   1.10965138E+02  8.01563257E+01 -2.88954292E-01  1.26167521E+01
  36   36   36     Ta   73  --   1.16022278E+02  7.51783716E+01 -2.25920844E+00  1.25241913E+01
  37   37   37     Ta   73  --   1.11415123E+02  7.24821069E+01 -1.38072319E-01  1.26621346E+01
  38   38   38     Ta   73  --   1.22980268E+02  7.15304266E+01  6.16147570E-02  1.25132788E+01
  39   39   39     Ta   73  --   1.12445004E+02  7.15776417E+01  7.59983603E-01  1.26477582E+01
  40   40   40     Ta   73  --   1.09500431E+02  6.92582307E+01  5.87463494E-01  1.25204997E+01
------------------------------------------------------------------------------------------------
  Sum                            5.79356987E+03  1.73791837E+03 -2.25437446E-11  5.01999999E+02
```

critic2 took 10.9 s, reading the grids included, with 16 threads (AMD EPYC).

The basins hold 502.000 of the cell's 502 valence electrons, and fill 858.52 of its 858.52 Å³. An atom's charge is the valence count that the calculation gives it, less the electrons N in its basin. Its radius is that of a sphere of the basin's volume.

| Site | Atoms | Fractional position | Valence | N | Charge (e) | Volume (Å³) | Radius (Å) |
| --- | --- | --- | --- | --- | --- | --- | --- |
| Ba1 | 1 | 0.414 0.813 0.828 | 10 | 8.863 | +1.137 | 26.14 | 1.84 |
| Ba2 | 1 | 0.005 0.338 0.010 | 10 | 8.791 | +1.209 | 29.14 | 1.91 |
| Ba3 | 1 | 0.143 0.888 0.285 | 10 | 8.848 | +1.152 | 26.26 | 1.84 |
| Ba4 | 1 | 0.511 0.836 0.022 | 10 | 8.790 | +1.210 | 29.21 | 1.91 |
| Ba5 | 1 | 0.370 0.305 0.740 | 10 | 8.797 | +1.203 | 27.17 | 1.86 |
| Ba6 | 1 | 0.105 0.356 0.209 | 10 | 8.837 | +1.163 | 26.25 | 1.84 |
| Ta1 | 1 | 0.704 0.444 0.409 | 13 | 12.491 | +0.509 | 16.85 | 1.59 |
| Ta2 | 1 | 0.291 0.952 0.583 | 13 | 12.673 | +0.327 | 17.23 | 1.60 |
| Ta3 | 1 | 0.237 0.265 0.475 | 13 | 12.617 | +0.383 | 16.44 | 1.58 |
| Ta4 | 1 | 0.808 0.765 0.616 | 13 | 12.524 | +0.476 | 17.19 | 1.60 |
| Ta5 | 1 | 0.766 0.103 0.532 | 13 | 12.662 | +0.338 | 16.51 | 1.58 |
| Ta6 | 1 | 0.708 0.092 0.416 | 13 | 12.513 | +0.487 | 18.22 | 1.63 |
| Ta7 | 1 | 0.762 0.447 0.524 | 13 | 12.648 | +0.352 | 16.66 | 1.58 |
| Ta8 | 1 | 0.752 0.774 0.504 | 13 | 12.521 | +0.479 | 16.23 | 1.57 |
| Ga1 | 1 | 0.819 0.437 0.638 | 13 | 13.378 | -0.378 | 20.86 | 1.71 |
| Ga2 | 1 | 0.063 0.008 0.127 | 13 | 13.318 | -0.318 | 23.21 | 1.77 |
| Ga3 | 1 | 0.962 0.665 0.925 | 13 | 13.548 | -0.548 | 25.83 | 1.83 |
| Ga4 | 1 | 0.863 0.651 0.725 | 13 | 13.426 | -0.426 | 24.17 | 1.79 |
| Ga5 | 1 | 0.181 0.234 0.363 | 13 | 13.554 | -0.554 | 18.48 | 1.64 |
| Ga6 | 1 | 0.647 0.543 0.293 | 13 | 13.318 | -0.318 | 20.54 | 1.70 |
| Ga7 | 1 | 0.174 0.547 0.348 | 13 | 13.431 | -0.431 | 18.51 | 1.64 |
| Ga8 | 1 | 0.345 0.839 0.690 | 13 | 13.360 | -0.360 | 20.04 | 1.69 |
| Ga9 | 1 | 0.452 0.480 0.903 | 13 | 13.295 | -0.295 | 23.13 | 1.77 |
| Ga10 | 1 | 0.229 0.598 0.459 | 13 | 13.429 | -0.429 | 15.78 | 1.56 |
| Ga11 | 1 | 0.870 0.980 0.739 | 13 | 13.319 | -0.319 | 21.37 | 1.72 |
| Ga12 | 1 | 0.064 0.691 0.129 | 13 | 13.303 | -0.303 | 23.22 | 1.77 |
| Ga13 | 1 | 0.652 0.210 0.304 | 13 | 13.403 | -0.403 | 21.80 | 1.73 |
| Ga14 | 1 | 0.823 0.113 0.646 | 13 | 13.352 | -0.352 | 19.20 | 1.66 |
| Ga15 | 1 | 0.233 0.940 0.466 | 13 | 13.577 | -0.577 | 17.20 | 1.60 |
| Ga16 | 1 | 0.597 0.021 0.195 | 13 | 13.341 | -0.341 | 22.24 | 1.74 |
| Ga17 | 1 | 0.294 0.286 0.587 | 13 | 13.460 | -0.460 | 18.05 | 1.63 |
| Ga18 | 1 | 0.918 0.156 0.836 | 13 | 13.299 | -0.299 | 22.31 | 1.75 |
| Ga19 | 1 | 0.553 0.507 0.106 | 13 | 13.524 | -0.524 | 25.92 | 1.84 |
| Ga20 | 1 | 0.452 0.165 0.905 | 13 | 13.319 | -0.319 | 23.17 | 1.77 |
| Ga21 | 1 | 0.695 0.775 0.390 | 13 | 13.462 | -0.462 | 21.26 | 1.72 |
| Ga22 | 1 | 0.598 0.697 0.197 | 13 | 13.281 | -0.281 | 21.82 | 1.73 |
| Ga23 | 1 | 0.917 0.480 0.833 | 13 | 13.338 | -0.338 | 23.21 | 1.77 |
| Ga24 | 1 | 0.553 0.188 0.106 | 13 | 13.522 | -0.522 | 25.82 | 1.83 |
| Ga25 | 1 | 0.964 0.989 0.928 | 13 | 13.528 | -0.528 | 25.75 | 1.83 |
| Ga26 | 1 | 0.283 0.619 0.566 | 13 | 13.341 | -0.341 | 16.12 | 1.57 |

For an error bar the charges were found again in r²SCAN with lighter settings: 500 eV, a 6×3×1 mesh, a grid of 60×120×360 points and no rVV10.

```
* Integrated atomic properties
# Integrable properties 1 to 4
# Id   cp   ncp   Name  Z   mult     Volume            Pop             Lap          electrons
  1    1    1      Ga   31  --   1.40690839E+02  3.03631789E+01  1.11449108E-01  1.33752197E+01
  2    2    2      Ga   31  --   1.56527910E+02  3.14464480E+01  5.35052552E-02  1.33186459E+01
  3    3    3      Ga   31  --   1.74379636E+02  3.24267688E+01  2.21911548E-01  1.35496600E+01
  4    4    4      Ga   31  --   1.63225815E+02  3.43684816E+01  2.67819318E-01  1.34277307E+01
  5    5    5      Ga   31  --   1.24744672E+02  3.16058412E+01  8.91408019E-01  1.35549717E+01
  6    6    6      Ga   31  --   1.38690312E+02  3.03760965E+01 -1.46294272E-01  1.33191063E+01
  7    7    7      Ga   31  --   1.24960002E+02  2.98994009E+01 -1.67640708E-01  1.34313055E+01
  8    8    8      Ga   31  --   1.35336554E+02  2.98859384E+01 -2.92519865E-01  1.33628751E+01
  9    9    9      Ga   31  --   1.56153795E+02  3.03503873E+01  3.33946162E-01  1.32989810E+01
  10   10   10     Ga   31  --   1.06581409E+02  3.12203917E+01  1.18198213E+00  1.34326623E+01
  11   11   11     Ga   31  --   1.44228959E+02  3.04205930E+01 -4.92941299E-03  1.33184984E+01
  12   12   12     Ga   31  --   1.56673831E+02  3.07809925E+01  1.96241802E-03  1.33045626E+01
  13   13   13     Ga   31  --   1.47181837E+02  3.04606185E+01  1.03169335E-01  1.34031382E+01
  14   14   14     Ga   31  --   1.29766943E+02  2.97799190E+01 -9.02779088E-01  1.33577153E+01
  15   15   15     Ga   31  --   1.16253696E+02  3.49353044E+01 -1.37203728E+00  1.35830366E+01
  16   16   16     Ga   31  --   1.50234591E+02  3.04804699E+01 -1.06872325E-01  1.33452999E+01
  17   17   17     Ga   31  --   1.21975545E+02  2.99338811E+01  8.20797390E-01  1.34643661E+01
  18   18   18     Ga   31  --   1.50673616E+02  3.47629018E+01  6.07077768E-01  1.33019745E+01
  19   19   19     Ga   31  --   1.74859765E+02  3.48601282E+01  5.41260324E-01  1.35232439E+01
  20   20   20     Ga   31  --   1.56316429E+02  3.21331276E+01 -4.61206110E-01  1.33209813E+01
  21   21   21     Ga   31  --   1.43459045E+02  3.02852657E+01 -3.69991211E-01  1.34599099E+01
  22   22   22     Ga   31  --   1.47354775E+02  3.06565871E+01  7.82816647E-02  1.32821949E+01
  23   23   23     Ga   31  --   1.56695106E+02  3.14673298E+01 -4.23468941E-01  1.33392924E+01
  24   24   24     Ga   31  --   1.74489885E+02  3.08259103E+01 -6.47656527E-01  1.35284504E+01
  25   25   25     Ga   31  --   1.73684470E+02  3.11863188E+01 -3.21989712E-01  1.35266611E+01
  26   26   26     Ga   31  --   1.08980216E+02  3.22796219E+01 -8.80267700E-01  1.33463528E+01
  27   27   27     Ba   56  --   1.76252310E+02  5.35905829E+01  4.46383614E-01  8.85785153E+00
  28   28   28     Ba   56  --   1.96612744E+02  5.19045473E+01  7.01762723E-03  8.78705217E+00
  29   29   29     Ba   56  --   1.77065522E+02  5.16442048E+01  2.25094789E-01  8.84348857E+00
  30   30   30     Ba   56  --   1.97054740E+02  5.27679389E+01 -1.29045941E-02  8.78545609E+00
  31   31   31     Ba   56  --   1.83217908E+02  5.27987787E+01  3.79712601E-02  8.79358737E+00
  32   32   32     Ba   56  --   1.76990742E+02  5.25706250E+01 -1.30218376E-01  8.83397693E+00
  33   33   33     Ta   73  --   1.13472804E+02  7.13519828E+01  2.17037869E-01  1.24844032E+01
  34   34   34     Ta   73  --   1.16001394E+02  6.77981239E+01  1.23311931E+00  1.26650430E+01
  35   35   35     Ta   73  --   1.10862492E+02  7.42642130E+01 -1.85759750E+00  1.26122824E+01
  36   36   36     Ta   73  --   1.15886015E+02  6.83699203E+01  7.51186587E-01  1.25212274E+01
  37   37   37     Ta   73  --   1.11358104E+02  6.90814548E+01  4.85222263E-01  1.26606246E+01
  38   38   38     Ta   73  --   1.22897578E+02  6.77940308E+01 -4.39820406E-01  1.25132130E+01
  39   39   39     Ta   73  --   1.12419672E+02  6.68038830E+01  1.14989904E+00  1.26486946E+01
  40   40   40     Ta   73  --   1.09358191E+02  7.49147742E+01 -1.22930877E+00  1.25162417E+01
------------------------------------------------------------------------------------------------
  Sum                            5.79356987E+03  1.69284696E+03 -4.52748949E-12  5.01999979E+02
```

critic2 took 9.8 s, reading the grids included, with 16 threads (AMD EPYC).

The error bar is the size of the change in each element's mean. It covers the settings, but neither the functional nor the choice of how to divide space.

| Element | First run (e) | Lighter settings (e) | ± |
| --- | --- | --- | --- |
| Ba | +1.179 | +1.183 | 0.004 |
| Ta | +0.419 | +0.422 | 0.003 |
| Ga | -0.401 | -0.403 | 0.002 |

Hirshfeld's rule divides space otherwise. It shares the density at each point among the atoms in proportion to their free, neutral densities, and usually gives smaller charges. Here it was applied to the smooth valence density of the first run.

```
* Integrated atomic properties
# Integrable properties 1 to 4
# Id   cp   ncp   Name  Z   mult     Volume            Pop             Lap          electrons
  1    1    1      Ga   31  --   1.23326550E+02  3.38642949E+01 -4.61771816E-01  1.29971680E+01
  2    2    2      Ga   31  --   1.37052624E+02  3.02966466E+01 -4.21714880E-01  1.30180960E+01
  3    3    3      Ga   31  --   1.41039597E+02  2.99545755E+01 -6.52218484E-01  1.30661312E+01
  4    4    4      Ga   31  --   1.36806418E+02  3.08951001E+01 -5.24631878E-01  1.30071423E+01
  5    5    5      Ga   31  --   1.06504036E+02  3.07662752E+01 -5.72272792E-01  1.30067552E+01
  6    6    6      Ga   31  --   1.23710670E+02  2.99215261E+01 -5.04076185E-01  1.30150830E+01
  7    7    7      Ga   31  --   1.10829673E+02  2.97676048E+01 -4.31805611E-01  1.30103696E+01
  8    8    8      Ga   31  --   1.20266278E+02  3.20611593E+01 -4.58112892E-01  1.29847367E+01
  9    9    9      Ga   31  --   1.37683758E+02  3.00571019E+01 -4.43939163E-01  1.30149882E+01
  10   10   10     Ga   31  --   9.44733841E+01  2.99703603E+01 -4.71289556E-01  1.29678903E+01
  11   11   11     Ga   31  --   1.28153742E+02  3.00403943E+01 -4.94464614E-01  1.30192109E+01
  12   12   12     Ga   31  --   1.37406965E+02  2.97231671E+01 -4.39605843E-01  1.30150613E+01
  13   13   13     Ga   31  --   1.26450661E+02  3.04012671E+01 -5.70250408E-01  1.30086953E+01
  14   14   14     Ga   31  --   1.14978035E+02  3.14398409E+01 -4.71197582E-01  1.29827972E+01
  15   15   15     Ga   31  --   9.79442822E+01  2.99554639E+01 -5.96872691E-01  1.29704225E+01
  16   16   16     Ga   31  --   1.33265706E+02  5.01983437E+01 -7.98491235E-01  1.30116052E+01
  17   17   17     Ga   31  --   1.05638376E+02  3.14855580E+01 -4.71740529E-01  1.29727048E+01
  18   18   18     Ga   31  --   1.34263915E+02  3.01788597E+01 -4.74836824E-01  1.30071107E+01
  19   19   19     Ga   31  --   1.41933116E+02  3.27568251E+01 -6.73017205E-01  1.30622792E+01
  20   20   20     Ga   31  --   1.37192872E+02  3.03895300E+01 -4.67853176E-01  1.30211557E+01
  21   21   21     Ga   31  --   1.19975865E+02  3.00918867E+01 -5.14864967E-01  1.29895954E+01
  22   22   22     Ga   31  --   1.32492492E+02  3.18418452E+01 -4.73860605E-01  1.30019499E+01
  23   23   23     Ga   31  --   1.37953770E+02  3.66542427E+01 -5.99914662E-01  1.30083891E+01
  24   24   24     Ga   31  --   1.41499893E+02  3.07097248E+01 -6.09100771E-01  1.30584809E+01
  25   25   25     Ga   31  --   1.41165024E+02  2.97871816E+01 -6.50467488E-01  1.30611063E+01
  26   26   26     Ga   31  --   9.77434067E+01  2.98430369E+01 -4.60074862E-01  1.29351174E+01
  27   27   27     Ba   56  --   2.37085399E+02  5.46403577E+01  1.81627405E+00  9.97475765E+00
  28   28   28     Ba   56  --   2.75836933E+02  5.39729195E+01  1.51534028E+00  9.87307382E+00
  29   29   29     Ba   56  --   2.35391826E+02  5.63796711E+01  1.89170902E+00  9.94738618E+00
  30   30   30     Ba   56  --   2.75992830E+02  5.40284732E+01  1.50478067E+00  9.87051803E+00
  31   31   31     Ba   56  --   2.47604770E+02  5.42003206E+01  1.82210167E+00  9.91576565E+00
  32   32   32     Ba   56  --   2.35517917E+02  5.38889559E+01  1.86126144E+00  9.94155605E+00
  33   33   33     Ta   73  --   1.29472654E+02  7.07866560E+01  5.38312443E-01  1.30113533E+01
  34   34   34     Ta   73  --   1.28590027E+02  7.41436347E+01  3.54192640E-01  1.30598620E+01
  35   35   35     Ta   73  --   1.22243124E+02  8.05597330E+01  2.91466160E-01  1.30285854E+01
  36   36   36     Ta   73  --   1.34854414E+02  7.56804100E+01  4.93864798E-01  1.30391321E+01
  37   37   37     Ta   73  --   1.21687606E+02  7.28368704E+01  3.07748949E-01  1.30242676E+01
  38   38   38     Ta   73  --   1.40520792E+02  7.20114073E+01  3.90183310E-01  1.30079118E+01
  39   39   39     Ta   73  --   1.24667725E+02  7.19759535E+01  4.10565363E-01  1.30565273E+01
  40   40   40     Ta   73  --   1.24352744E+02  6.97611996E+01  5.10645930E-01  1.30352597E+01
------------------------------------------------------------------------------------------------
  Sum                            5.79356987E+03  1.73791837E+03 -2.76542012E-10  5.01999999E+02
```

critic2 took 25.3 s, reading the grids included, with 16 threads (AMD EPYC).

| Element | Valence | Mean N | Hirshfeld charge (e) | Bader charge (e) |
| --- | --- | --- | --- | --- |
| Ba | 10 | 9.921 | +0.079 | +1.179 |
| Ta | 13 | 13.033 | -0.033 | +0.419 |
| Ga | 13 | 13.008 | -0.008 | -0.401 |

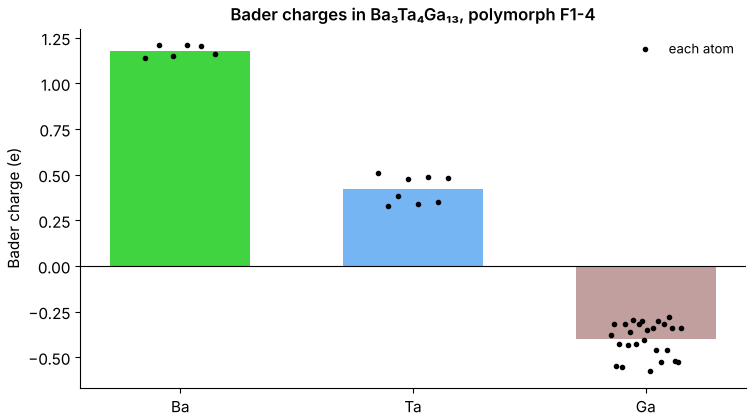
The Bader charge of each atom (dots) and each element's mean (bars).

Neighbours are pairs with no third atom in the sphere that they span, and within 1.2 times either atom's nearest distance, with each distance scaled by the two covalent radii. A contact with under a fifth of the density of the densest one between the same elements is left out, as is one whose line dips twice. Along each pair's straight line the density of all electrons was interpolated, and its least value found. That lies close to the bond critical point of an unbent bond. It is low where closed shells touch, and higher where electrons are shared. Its place divides the distance into two radii.

| Pair | Distance (Å) | In the cell | Least density (e/Å³) | First radius (Å) | Second radius (Å) |
| --- | --- | --- | --- | --- | --- |
| Ta4–Ta8 | 2.726 | 1 | 0.432 | 1.36 | 1.36 |
| Ta7–Ta8 | 2.754 | 1 | 0.414 | 1.38 | 1.38 |
| Ta5–Ta8 | 2.761 | 1 | 0.382 | 1.38 | 1.38 |
| Ta2–Ta4 | 2.784 | 2 | 0.412 | 1.39 | 1.39 |
| Ta1–Ta7 | 2.787 | 1 | 0.386 | 1.39 | 1.39 |
| Ta2–Ta5 | 2.798 | 2 | 0.372 | 1.40 | 1.40 |
| Ta5–Ta6 | 2.813 | 1 | 0.352 | 1.41 | 1.41 |
| Ta5–Ta7 | 2.844 | 1 | 0.337 | 1.39 | 1.45 |
| Ta3–Ta7 | 2.853 | 2 | 0.347 | 1.43 | 1.43 |
| Ta1–Ta6 | 2.914 | 1 | 0.315 | 1.49 | 1.43 |
| Ta3–Ta5 | 2.915 | 2 | 0.307 | 1.43 | 1.49 |
| Ta3–Ta6 | 2.926 | 2 | 0.332 | 1.46 | 1.46 |
| Ta1–Ta3 | 3.092 | 2 | 0.266 | 1.58 | 1.52 |
| Ta2–Ta8 | 3.196 | 2 | 0.258 | 1.57 | 1.63 |
| Ga6–Ga7 | 2.536 | 2 | 0.346 | 1.24 | 1.29 |
| Ga11–Ga14 | 2.551 | 1 | 0.343 | 1.28 | 1.28 |
| Ga13–Ga5 | 2.583 | 2 | 0.321 | 1.29 | 1.29 |
| Ga20–Ga9 | 2.587 | 1 | 0.335 | 1.29 | 1.29 |
| Ga10–Ga26 | 2.600 | 1 | 0.282 | 1.30 | 1.30 |
| Ga16–Ga24 | 2.605 | 1 | 0.298 | 1.33 | 1.28 |
| Ga12–Ga2 | 2.609 | 1 | 0.324 | 1.30 | 1.30 |
| Ga5–Ga7 | 2.618 | 1 | 0.294 | 1.28 | 1.34 |
| Ga19–Ga24 | 2.624 | 1 | 0.316 | 1.31 | 1.31 |
| Ga19–Ga22 | 2.644 | 1 | 0.282 | 1.30 | 1.35 |
| Ga23–Ga3 | 2.645 | 1 | 0.284 | 1.35 | 1.30 |
| Ga18–Ga25 | 2.654 | 1 | 0.278 | 1.35 | 1.30 |
| Ga25–Ga3 | 2.661 | 1 | 0.302 | 1.33 | 1.33 |
| Ga18–Ga23 | 2.668 | 1 | 0.301 | 1.33 | 1.33 |
| Ga16–Ga22 | 2.669 | 1 | 0.302 | 1.33 | 1.33 |
| Ga20–Ga25 | 2.669 | 2 | 0.288 | 1.33 | 1.33 |
| Ga2–Ga24 | 2.677 | 2 | 0.285 | 1.34 | 1.34 |
| Ga3–Ga9 | 2.678 | 2 | 0.285 | 1.34 | 1.34 |
| Ga12–Ga19 | 2.678 | 2 | 0.284 | 1.34 | 1.34 |
| Ga1–Ga14 | 2.679 | 1 | 0.274 | 1.37 | 1.31 |
| Ga1–Ga4 | 2.686 | 1 | 0.291 | 1.34 | 1.34 |
| Ga10–Ga7 | 2.696 | 1 | 0.272 | 1.35 | 1.35 |
| Ga11–Ga8 | 2.700 | 2 | 0.263 | 1.35 | 1.35 |
| Ga22–Ga6 | 2.705 | 1 | 0.286 | 1.33 | 1.38 |
| Ga12–Ga22 | 2.708 | 2 | 0.270 | 1.35 | 1.35 |
| Ga16–Ga2 | 2.708 | 2 | 0.270 | 1.35 | 1.35 |
| Ga11–Ga4 | 2.714 | 1 | 0.249 | 1.36 | 1.36 |
| Ga11–Ga18 | 2.715 | 1 | 0.281 | 1.38 | 1.33 |
| Ga18–Ga20 | 2.720 | 2 | 0.265 | 1.36 | 1.36 |
| Ga23–Ga9 | 2.748 | 2 | 0.255 | 1.37 | 1.37 |
| Ga1–Ga17 | 2.753 | 2 | 0.241 | 1.38 | 1.38 |
| Ga13–Ga6 | 2.762 | 1 | 0.256 | 1.38 | 1.38 |
| Ga4–Ga8 | 2.803 | 2 | 0.241 | 1.40 | 1.40 |
| Ta6–Ga21 | 2.648 | 1 | 0.353 | 1.35 | 1.30 |
| Ta3–Ga15 | 2.679 | 1 | 0.299 | 1.34 | 1.34 |
| Ta3–Ga5 | 2.710 | 1 | 0.290 | 1.35 | 1.35 |
| Ta8–Ga15 | 2.721 | 2 | 0.289 | 1.36 | 1.36 |
| Ta4–Ga26 | 2.724 | 2 | 0.294 | 1.36 | 1.36 |
| Ta3–Ga17 | 2.735 | 1 | 0.274 | 1.37 | 1.37 |
| Ta2–Ga17 | 2.747 | 1 | 0.284 | 1.37 | 1.37 |
| Ta2–Ga26 | 2.749 | 1 | 0.290 | 1.37 | 1.37 |
| Ta8–Ga21 | 2.753 | 1 | 0.298 | 1.43 | 1.32 |
| Ta1–Ga7 | 2.755 | 2 | 0.293 | 1.41 | 1.35 |
| Ta7–Ga26 | 2.757 | 2 | 0.290 | 1.41 | 1.35 |
| Ta1–Ga10 | 2.759 | 2 | 0.278 | 1.38 | 1.38 |
| Ta5–Ga14 | 2.768 | 1 | 0.288 | 1.41 | 1.36 |
| Ta1–Ga21 | 2.777 | 1 | 0.304 | 1.44 | 1.33 |
| Ta4–Ga1 | 2.777 | 1 | 0.282 | 1.39 | 1.39 |
| Ta3–Ga10 | 2.780 | 1 | 0.261 | 1.39 | 1.39 |
| Ta7–Ga1 | 2.786 | 1 | 0.290 | 1.45 | 1.34 |
| Ta6–Ga5 | 2.787 | 2 | 0.271 | 1.37 | 1.42 |
| Ta8–Ga10 | 2.790 | 2 | 0.279 | 1.40 | 1.40 |
| Ta6–Ga15 | 2.802 | 2 | 0.266 | 1.37 | 1.43 |
| Ta2–Ga8 | 2.805 | 1 | 0.284 | 1.37 | 1.43 |
| Ta2–Ga15 | 2.812 | 1 | 0.268 | 1.43 | 1.38 |
| Ta4–Ga4 | 2.845 | 1 | 0.266 | 1.45 | 1.39 |
| Ta4–Ga8 | 2.857 | 2 | 0.243 | 1.40 | 1.46 |
| Ta6–Ga13 | 2.905 | 1 | 0.245 | 1.48 | 1.42 |
| Ta4–Ga14 | 2.921 | 1 | 0.222 | 1.46 | 1.46 |
| Ta5–Ga17 | 2.928 | 2 | 0.229 | 1.41 | 1.52 |
| Ta2–Ga14 | 2.932 | 2 | 0.228 | 1.44 | 1.50 |
| Ta1–Ga6 | 2.943 | 1 | 0.230 | 1.50 | 1.44 |
| Ta1–Ga5 | 2.953 | 2 | 0.227 | 1.45 | 1.51 |
| Ta8–Ga26 | 2.954 | 2 | 0.234 | 1.45 | 1.51 |
| Ta5–Ga15 | 2.963 | 2 | 0.235 | 1.42 | 1.54 |
| Ta7–Ga10 | 2.967 | 2 | 0.233 | 1.42 | 1.54 |
| Ta7–Ga17 | 2.992 | 2 | 0.221 | 1.47 | 1.53 |
| Ta1–Ga13 | 3.117 | 1 | 0.175 | 1.56 | 1.56 |
| Ta4–Ga11 | 3.409 | 1 | 0.133 | 1.74 | 1.67 |
| Ba3–Ga7 | 3.250 | 1 | 0.130 | 1.69 | 1.56 |
| Ba3–Ga16 | 3.293 | 2 | 0.120 | 1.68 | 1.61 |
| Ba6–Ga6 | 3.296 | 2 | 0.120 | 1.68 | 1.62 |
| Ba3–Ga5 | 3.345 | 1 | 0.113 | 1.71 | 1.64 |
| Ba1–Ga8 | 3.350 | 1 | 0.112 | 1.71 | 1.64 |
| Ba1–Ga9 | 3.358 | 1 | 0.103 | 1.71 | 1.65 |
| Ba1–Ga11 | 3.371 | 2 | 0.111 | 1.72 | 1.65 |
| Ba3–Ga22 | 3.384 | 2 | 0.105 | 1.73 | 1.66 |
| Ba1–Ga20 | 3.386 | 1 | 0.100 | 1.73 | 1.66 |
| Ba5–Ga23 | 3.401 | 2 | 0.101 | 1.73 | 1.67 |
| Ba6–Ga13 | 3.406 | 2 | 0.106 | 1.74 | 1.67 |
| Ba4–Ga25 | 3.417 | 2 | 0.103 | 1.71 | 1.71 |
| Ba2–Ga19 | 3.423 | 2 | 0.102 | 1.71 | 1.71 |
| Ba2–Ga24 | 3.429 | 2 | 0.101 | 1.71 | 1.71 |
| Ba3–Ga13 | 3.429 | 2 | 0.100 | 1.75 | 1.68 |
| Ba6–Ga2 | 3.430 | 1 | 0.093 | 1.75 | 1.68 |
| Ba2–Ga25 | 3.436 | 1 | 0.106 | 1.72 | 1.72 |
| Ba5–Ga11 | 3.437 | 2 | 0.096 | 1.75 | 1.68 |
| Ba6–Ga12 | 3.439 | 1 | 0.093 | 1.75 | 1.69 |
| Ba5–Ga18 | 3.442 | 2 | 0.098 | 1.76 | 1.69 |
| Ba4–Ga3 | 3.448 | 2 | 0.099 | 1.72 | 1.72 |
| Ba1–Ga3 | 3.451 | 2 | 0.101 | 1.76 | 1.69 |
| Ba4–Ga19 | 3.452 | 1 | 0.105 | 1.73 | 1.73 |
| Ba2–Ga3 | 3.453 | 1 | 0.105 | 1.73 | 1.73 |
| Ba4–Ga24 | 3.466 | 1 | 0.101 | 1.73 | 1.73 |
| Ba5–Ga14 | 3.468 | 2 | 0.096 | 1.73 | 1.73 |
| Ba5–Ga1 | 3.475 | 2 | 0.096 | 1.74 | 1.74 |
| Ba1–Ga23 | 3.489 | 2 | 0.092 | 1.74 | 1.74 |
| Ba3–Ga21 | 3.489 | 2 | 0.095 | 1.74 | 1.74 |
| Ba6–Ga16 | 3.507 | 2 | 0.090 | 1.75 | 1.75 |
| Ba1–Ga25 | 3.508 | 2 | 0.093 | 1.75 | 1.75 |
| Ba1–Ga4 | 3.514 | 2 | 0.093 | 1.76 | 1.76 |
| Ba1–Ga18 | 3.552 | 2 | 0.086 | 1.78 | 1.78 |
| Ba6–Ga24 | 3.553 | 2 | 0.089 | 1.78 | 1.78 |
| Ba6–Ga22 | 3.557 | 2 | 0.085 | 1.78 | 1.78 |
| Ba6–Ga19 | 3.568 | 2 | 0.087 | 1.78 | 1.78 |
| Ba3–Ga6 | 3.578 | 2 | 0.086 | 1.79 | 1.79 |
| Ba4–Ga2 | 3.580 | 2 | 0.082 | 1.79 | 1.79 |
| Ba2–Ga20 | 3.588 | 2 | 0.081 | 1.79 | 1.79 |
| Ba5–Ga4 | 3.594 | 2 | 0.077 | 1.80 | 1.80 |
| Ba2–Ga9 | 3.595 | 2 | 0.080 | 1.80 | 1.80 |
| Ba4–Ga12 | 3.612 | 2 | 0.079 | 1.81 | 1.81 |
| Ba6–Ga7 | 3.659 | 1 | 0.074 | 1.79 | 1.87 |
| Ba5–Ga17 | 3.691 | 1 | 0.073 | 1.81 | 1.88 |
| Ba6–Ga5 | 3.891 | 1 | 0.063 | 1.87 | 2.02 |
| Ba5–Ga8 | 3.974 | 1 | 0.057 | 1.91 | 2.07 |
| Ba3–Ga2 | 3.999 | 1 | 0.062 | 1.88 | 2.12 |
| Ba4–Ga20 | 4.001 | 1 | 0.058 | 1.88 | 2.12 |
| Ba2–Ga2 | 4.003 | 1 | 0.058 | 1.88 | 2.12 |
| Ba2–Ga12 | 4.006 | 1 | 0.058 | 1.88 | 2.12 |
| Ba4–Ga9 | 4.021 | 1 | 0.057 | 1.89 | 2.13 |
| Ba3–Ga12 | 4.060 | 1 | 0.055 | 1.91 | 2.15 |
| Ba3–Ta6 | 4.125 | 2 | 0.068 | 1.90 | 2.23 |
| Ba1–Ba1 | 4.309 | 1 | 0.037 | 2.15 | 2.15 |
| Ba2–Ba2 | 4.309 | 1 | 0.034 | 2.15 | 2.15 |
| Ba3–Ba3 | 4.309 | 1 | 0.036 | 2.15 | 2.15 |
| Ba4–Ba4 | 4.309 | 1 | 0.034 | 2.15 | 2.15 |
| Ba5–Ba5 | 4.309 | 1 | 0.035 | 2.15 | 2.15 |
| Ba6–Ba6 | 4.309 | 1 | 0.038 | 2.15 | 2.15 |
| Ba3–Ba6 | 4.329 | 1 | 0.037 | 2.16 | 2.16 |

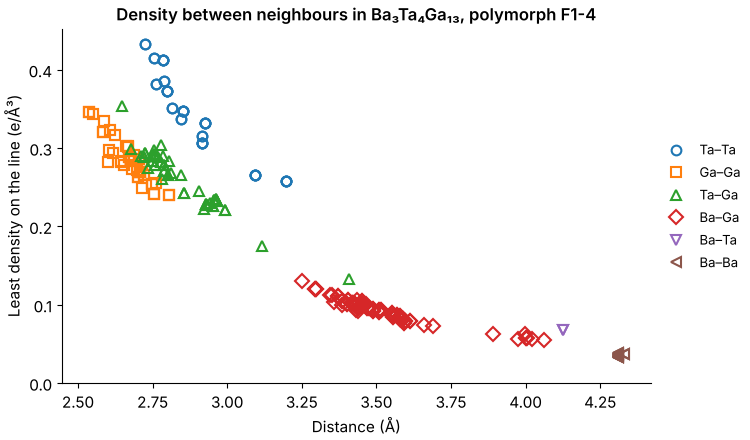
The least electron density on the straight line between each pair of neighbours, against their distance.

This is the density in e/Å³ along the densest contact of each pair of elements, against the share of the way from the first atom to the second.

| Share | Ta–Ta, 2.73 Å | Ga–Ga, 2.54 Å | Ta–Ga, 2.65 Å | Ba–Ga, 3.25 Å | Ba–Ta, 4.13 Å | Ba–Ba, 4.31 Å |
| --- | --- | --- | --- | --- | --- | --- |
| 0.15 | 24.3 | 22.7 | 27.5 | 11.8 | 3.9 | 3.3 |
| 0.20 | 8.39 | 6.85 | 9.19 | 3.23 | 1.55 | 1.37 |
| 0.25 | 3.74 | 2.26 | 4.09 | 1.63 | 0.734 | 0.611 |
| 0.30 | 1.75 | 0.96 | 1.87 | 0.921 | 0.319 | 0.251 |
| 0.35 | 0.917 | 0.553 | 0.915 | 0.498 | 0.144 | 0.107 |
| 0.40 | 0.589 | 0.408 | 0.532 | 0.272 | 0.0831 | 0.0574 |
| 0.45 | 0.465 | 0.356 | 0.39 | 0.168 | 0.0686 | 0.0418 |
| 0.50 | 0.432 | 0.346 | 0.353 | 0.132 | 0.0729 | 0.0382 |
| 0.55 | 0.461 | 0.365 | 0.368 | 0.137 | 0.0866 | 0.0418 |
| 0.60 | 0.582 | 0.426 | 0.423 | 0.172 | 0.108 | 0.0574 |
| 0.65 | 0.909 | 0.577 | 0.551 | 0.237 | 0.145 | 0.107 |
| 0.70 | 1.74 | 0.982 | 0.865 | 0.37 | 0.232 | 0.251 |
| 0.75 | 3.75 | 2.27 | 1.86 | 0.717 | 0.515 | 0.61 |
| 0.80 | 8.41 | 6.83 | 5.55 | 2 | 1.57 | 1.37 |
| 0.85 | 24.3 | 22.6 | 19.4 | 8.24 | 5.37 | 3.3 |

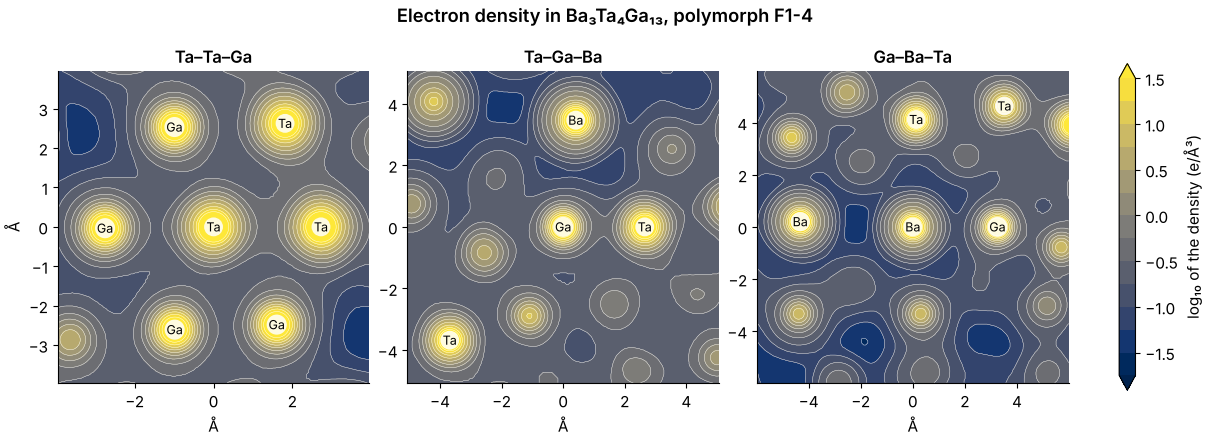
The density of all electrons in planes through Ta–Ta–Ga, Ta–Ga–Ba and Ga–Ba–Ta, with contours a quarter of a decade apart. Atoms within 0.35 Å of a plane are labelled.

The electron localisation function, ELF, is near 1 where electrons pair, 0.5 in a uniform gas, and near 0 between closed shells. It was found from the smooth valence orbitals on a grid of 28×50×150 points, so it is only qualitative near a nucleus, and means nothing inside the cores. These are its values along the same lines.

| Share | Ta–Ta | Ga–Ga | Ta–Ga | Ba–Ga | Ba–Ta | Ba–Ba |
| --- | --- | --- | --- | --- | --- | --- |
| 0.25 | 0.77 | 0.17 | 0.77 | 0.89 | 0.84 | 0.81 |
| 0.30 | 0.58 | 0.20 | 0.59 | 0.86 | 0.60 | 0.52 |
| 0.35 | 0.39 | 0.21 | 0.35 | 0.72 | 0.20 | 0.15 |
| 0.40 | 0.33 | 0.30 | 0.22 | 0.41 | 0.07 | 0.04 |
| 0.45 | 0.38 | 0.46 | 0.24 | 0.16 | 0.08 | 0.04 |
| 0.50 | 0.41 | 0.54 | 0.37 | 0.12 | 0.17 | 0.04 |
| 0.55 | 0.37 | 0.49 | 0.49 | 0.20 | 0.24 | 0.04 |
| 0.60 | 0.32 | 0.34 | 0.44 | 0.35 | 0.24 | 0.04 |
| 0.65 | 0.39 | 0.24 | 0.32 | 0.36 | 0.18 | 0.15 |
| 0.70 | 0.58 | 0.22 | 0.26 | 0.25 | 0.16 | 0.52 |
| 0.75 | 0.77 | 0.17 | 0.21 | 0.22 | 0.27 | 0.81 |

| Pair | Mean ELF where the density is least |
| --- | --- |
| Ta–Ta | 0.40 |
| Ga–Ga | 0.52 |
| Ta–Ga | 0.29 |
| Ba–Ga | 0.09 |
| Ba–Ta | 0.09 |
| Ba–Ba | 0.04 |

Its maxima above 0.6 that lie over 0.45 Å from every nucleus mark bonding pairs, lone pairs, or the closed outer shell of an anion or a cation. One this close to a heavy atom can lie inside its core. In a void with almost no density the function is unreliable. This is the highest beside each site.

| Nearest site | ELF | Fractional position | Distance (Å) | Next nearest | Its distance (Å) |
| --- | --- | --- | --- | --- | --- |
| Ba2 | 0.91 | 0.857 0.340 0.987 | 0.82 | Ga9 | 2.84 |
| Ba4 | 0.91 | 0.393 0.840 0.047 | 0.82 | Ga2 | 2.83 |
| Ba3 | 0.91 | 0.143 0.820 0.260 | 0.81 | Ga22 | 2.77 |
| Ba5 | 0.90 | 0.357 0.220 0.720 | 0.83 | Ga14 | 2.91 |
| Ba1 | 0.90 | 0.429 0.800 0.860 | 0.79 | Ga9 | 2.88 |
| Ba6 | 0.90 | 0.179 0.340 0.180 | 0.82 | Ga24 | 2.79 |
| Ta2 | 0.86 | 0.286 0.920 0.567 | 0.46 | Ga15 | 2.44 |
| Ta8 | 0.86 | 0.857 0.780 0.507 | 0.46 | Ga15 | 2.39 |
| Ta4 | 0.85 | 0.821 0.820 0.620 | 0.46 | Ga14 | 2.47 |
| Ta5 | 0.85 | 0.679 0.120 0.520 | 0.48 | Ta3 | 2.45 |
| Ta3 | 0.85 | 0.250 0.220 0.487 | 0.48 | Ga15 | 2.34 |
| Ta7 | 0.85 | 0.679 0.460 0.533 | 0.46 | Ga26 | 2.33 |
| Ta1 | 0.85 | 0.714 0.500 0.413 | 0.47 | Ga21 | 2.36 |
| Ta6 | 0.85 | 0.607 0.080 0.407 | 0.48 | Ga5 | 2.42 |
| Ga21 | 0.74 | 0.679 0.900 0.347 | 1.50 | Ta6 | 2.25 |
| Ga19 | 0.74 | 0.536 0.520 0.040 | 1.61 | Ba2 | 2.65 |
| Ga3 | 0.72 | 0.000 0.640 0.987 | 1.52 | Ba2 | 2.57 |
| Ga25 | 0.72 | 0.000 0.020 0.993 | 1.61 | Ba2 | 2.63 |
| Ga20 | 0.72 | 0.464 0.320 0.940 | 1.50 | Ga9 | 1.61 |
| Ga12 | 0.71 | 0.036 0.840 0.093 | 1.53 | Ga2 | 1.57 |
| Ga24 | 0.70 | 0.536 0.160 0.040 | 1.60 | Ba2 | 2.67 |
| Ga22 | 0.68 | 0.607 0.860 0.220 | 1.44 | Ga16 | 1.48 |
| Ga23 | 0.68 | 0.893 0.320 0.807 | 1.44 | Ga18 | 1.55 |
| Ga14 | 0.67 | 0.857 0.140 0.707 | 1.48 | Ga11 | 1.56 |
| Ga13 | 0.66 | 0.643 0.360 0.267 | 1.56 | Ga6 | 1.61 |
| Ga4 | 0.62 | 0.893 0.560 0.773 | 1.41 | Ga23 | 1.61 |
| Ga5 | 0.62 | 0.964 0.260 0.413 | 1.62 | Ta6 | 1.78 |
| Ga17 | 0.62 | 0.500 0.280 0.533 | 1.65 | Ta3 | 1.74 |
| Ga6 | 0.60 | 0.607 0.640 0.253 | 1.28 | Ga22 | 1.47 |

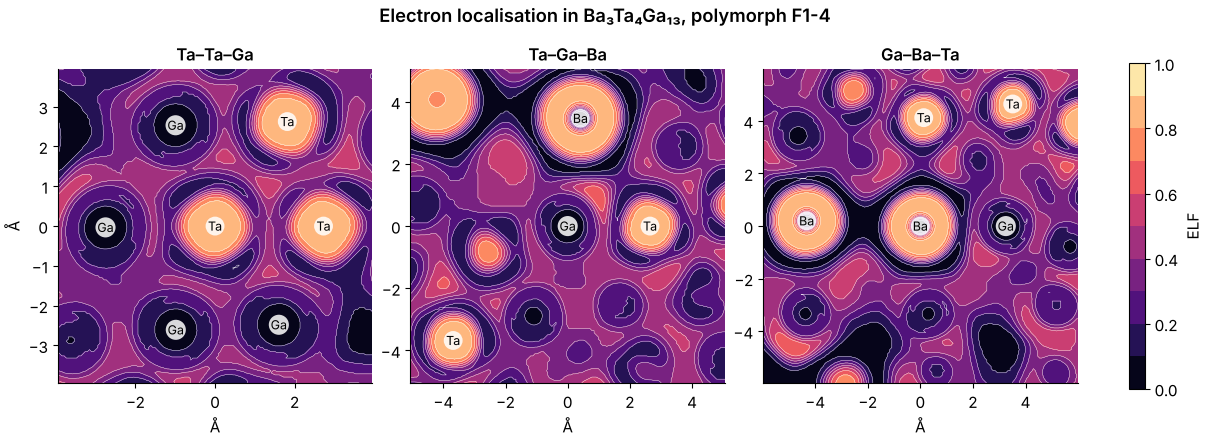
The electron localisation function of the valence electrons in planes through Ta–Ta–Ga, Ta–Ga–Ba and Ga–Ba–Ta. Atoms within 0.35 Å of a plane are labelled, and values inside their cores mean nothing. Any specks or ragged edges where the density is low are numerical noise.

VASP averages an electron's electrostatic energy in the smooth density over a small sphere round each nucleus. Between atoms of one element, a lower energy tends to bind the core electrons more tightly. It isn't a core level, which also feels exchange and correlation, and the true shape of the atom's own shells inside its sphere. So calculated core levels can split by more or less. These are VASP's values in eV, with the atoms in order of atomic number.

```
 average (electrostatic) potential at core
       1-113.8445       2-113.7633       3-113.5609       4-113.8291       5-113.8116
       6-114.0117       7-114.0794       8-113.7890       9-113.7295      10-113.8117
      11-113.9164      12-113.7603      13-113.8507      14-113.7876      15-113.5158
      16-113.8788      17-113.8019      18-113.8140      19-113.6055      20-113.7114
      21-113.6278      22-113.9000      23-113.8317      24-113.6324      25-113.5723
      26-113.8321      27 -85.3733      28 -85.8763      29 -85.5438      30 -85.8876
      31 -85.8463      32 -85.6130      33 -93.1775      34 -92.4615      35 -92.6501
      36 -92.7754      37 -92.6124      38 -92.9208      39 -92.6243      40 -92.7126
```

| Site | Energy at the core (eV) | Below the element's mean (eV) | Madelung potential of the Bader charges (V) |
| --- | --- | --- | --- |
| Ba1 | -85.373 | -0.32 | -7.99 |
| Ba2 | -85.876 | +0.19 | -5.82 |
| Ba3 | -85.544 | -0.15 | -8.30 |
| Ba4 | -85.888 | +0.20 | -5.79 |
| Ba5 | -85.846 | +0.16 | -8.39 |
| Ba6 | -85.613 | -0.08 | -8.27 |
| Ta1 | -93.177 | +0.44 | -5.81 |
| Ta2 | -92.462 | -0.28 | -1.98 |
| Ta3 | -92.650 | -0.09 | -1.58 |
| Ta4 | -92.775 | +0.03 | -4.46 |
| Ta5 | -92.612 | -0.13 | -0.93 |
| Ta6 | -92.921 | +0.18 | -3.88 |
| Ta7 | -92.624 | -0.12 | -2.32 |
| Ta8 | -92.713 | -0.03 | -3.83 |
| Ga1 | -113.844 | +0.06 | +0.68 |
| Ga2 | -113.763 | -0.02 | +1.33 |
| Ga3 | -113.561 | -0.22 | +4.44 |
| Ga4 | -113.829 | +0.05 | +1.56 |
| Ga5 | -113.812 | +0.03 | +2.96 |
| Ga6 | -114.012 | +0.23 | +0.13 |
| Ga7 | -114.079 | +0.30 | -0.13 |
| Ga8 | -113.789 | +0.01 | +0.85 |
| Ga9 | -113.730 | -0.05 | +1.10 |
| Ga10 | -113.812 | +0.03 | +2.18 |
| Ga11 | -113.916 | +0.14 | +1.15 |
| Ga12 | -113.760 | -0.02 | +1.17 |
| Ga13 | -113.851 | +0.07 | +1.73 |
| Ga14 | -113.788 | +0.01 | +1.58 |
| Ga15 | -113.516 | -0.26 | +4.91 |
| Ga16 | -113.879 | +0.10 | +1.47 |
| Ga17 | -113.802 | +0.02 | +2.53 |
| Ga18 | -113.814 | +0.03 | +0.91 |
| Ga19 | -113.606 | -0.17 | +4.21 |
| Ga20 | -113.711 | -0.07 | +1.32 |
| Ga21 | -113.628 | -0.15 | +1.45 |
| Ga22 | -113.900 | +0.12 | +0.64 |
| Ga23 | -113.832 | +0.05 | +1.34 |
| Ga24 | -113.632 | -0.15 | +4.12 |
| Ga25 | -113.572 | -0.21 | +4.30 |
| Ga26 | -113.832 | +0.05 | +2.38 |

The Madelung potentials are Ewald sums over point charges at the other nuclei. A higher one binds electrons more tightly, but it leaves out the atom's own charge and the shapes of its neighbours, so it need not follow small shifts. Their energy, E = ½ Σ qV, is -1.08 eV per atom with the Bader charges.

## Thermal expansion and heat capacity of polymorph F1-4

The phonons here are calculated in the learned interatomic potential that was used for the structure search.

A harmonic crystal doesn't expand. A real one does because its frequencies change with strain, so that straining it can lower the phonons' free energy at the cost of some elastic energy. Two routes are taken. The first expands to first order about the static structure, which gives every direction. The second finds the least of the free energy over several volumes, which also gives the bulk modulus against temperature, but it keeps the static shape of the cell at each volume. Neither includes the change of frequency that the phonons' own amplitudes bring.

### Polymorph F1-4

The structure (Cm, 40 atoms) was taken from DFT and relaxed again in the learned potential, since phonons need a structure at rest in the forces that are used. Its volume went from 21.463 to 21.736 Å³ per atom, a change of 1.3%, and the furthest that an atom moved within the cell was 0.118 Å. The conventional cell is then a = 48.744, b = 4.313 and c = 8.279 Å, with α = 90.0°, β = 92.3° and γ = 90.0°.

The force constants come from moving each of the 40 atoms of the primitive cell by ±0.02 Å along three axes, in a supercell of 2120 atoms whose shortest repeat is 37.1 Å. On a mesh of 16×8×2 wave vectors, which avoids Γ, the frequencies reach 7.17 THz and average 3.71 THz. The lowest is 0.26 THz, so none is imaginary.

The mesh's modes are spread as follows, per atom of the crystal. Each mode is divided among the elements by their shares of its kinetic energy.

| Frequency (THz) | All | Ga | Ba | Ta |
| --- | --- | --- | --- | --- |
| 0.24 to 0.48 | 0.0023 | 0.0010 | 0.0004 | 0.0009 |
| 0.48 to 0.72 | 0.0084 | 0.0034 | 0.0013 | 0.0037 |
| 0.72 to 0.96 | 0.0174 | 0.0071 | 0.0028 | 0.0076 |
| 0.96 to 1.20 | 0.0307 | 0.0148 | 0.0058 | 0.0100 |
| 1.20 to 1.43 | 0.0631 | 0.0378 | 0.0142 | 0.0111 |
| 1.43 to 1.67 | 0.1229 | 0.0808 | 0.0251 | 0.0169 |
| 1.67 to 1.91 | 0.1193 | 0.0667 | 0.0336 | 0.0190 |
| 1.91 to 2.15 | 0.1373 | 0.0684 | 0.0458 | 0.0231 |
| 2.15 to 2.39 | 0.1602 | 0.0791 | 0.0561 | 0.0250 |
| 2.39 to 2.63 | 0.1727 | 0.0972 | 0.0503 | 0.0252 |
| 2.63 to 2.87 | 0.1830 | 0.1099 | 0.0446 | 0.0285 |
| 2.87 to 3.11 | 0.2014 | 0.1191 | 0.0480 | 0.0342 |
| 3.11 to 3.35 | 0.1762 | 0.1057 | 0.0350 | 0.0355 |
| 3.35 to 3.59 | 0.1576 | 0.1008 | 0.0245 | 0.0323 |
| 3.59 to 3.82 | 0.1682 | 0.1059 | 0.0196 | 0.0427 |
| 3.82 to 4.06 | 0.1426 | 0.0903 | 0.0148 | 0.0374 |
| 4.06 to 4.30 | 0.1146 | 0.0749 | 0.0082 | 0.0315 |
| 4.30 to 4.54 | 0.1193 | 0.0851 | 0.0064 | 0.0278 |
| 4.54 to 4.78 | 0.0920 | 0.0619 | 0.0038 | 0.0263 |
| 4.78 to 5.02 | 0.1014 | 0.0770 | 0.0031 | 0.0213 |
| 5.02 to 5.26 | 0.0947 | 0.0687 | 0.0017 | 0.0244 |
| 5.26 to 5.50 | 0.1109 | 0.0837 | 0.0015 | 0.0258 |
| 5.50 to 5.74 | 0.1266 | 0.1061 | 0.0015 | 0.0189 |
| 5.74 to 5.98 | 0.0912 | 0.0751 | 0.0011 | 0.0150 |
| 5.98 to 6.22 | 0.0721 | 0.0633 | 0.0005 | 0.0083 |
| 6.22 to 6.45 | 0.0891 | 0.0690 | 0.0002 | 0.0198 |
| 6.45 to 6.69 | 0.0656 | 0.0499 | 0.0001 | 0.0157 |
| 6.69 to 6.93 | 0.0445 | 0.0362 | 0.0001 | 0.0082 |
| 6.93 to 7.17 | 0.0148 | 0.0111 | 0.0000 | 0.0038 |

#### Heat capacity and entropy

With x = hν/kT, a mode adds k·x²eˣ/(eˣ − 1)² to the heat capacity, k[x/(eˣ − 1) − ln(1 − e⁻ˣ)] to the entropy, and hν/2 + kT ln(1 − e⁻ˣ) to the free energy. These are averaged over the mesh, and given per atom. The mean square frequency is 16.08 THz², which corresponds to a Debye temperature of (h/k)·√(5⟨ν²⟩/3) = 248 K.

| T (K) | Free energy (meV) | Energy (meV) | Entropy (k) | Cv (k) | Cv (J/(g K)) |
| --- | --- | --- | --- | --- | --- |
| 0 | 23.00 | 23.00 | 0.0000 | 0.0000 | 0.0000 |
| 30 | 22.84 | 23.45 | 0.2369 | 0.5828 | 0.0475 |
| 40 | 22.55 | 24.12 | 0.4559 | 0.9553 | 0.0778 |
| 50 | 22.05 | 25.09 | 0.7064 | 1.2942 | 0.1054 |
| 75 | 19.82 | 28.61 | 1.3595 | 1.9172 | 0.1561 |
| 100 | 16.23 | 33.17 | 1.9659 | 2.2836 | 0.1859 |
| 125 | 11.40 | 38.34 | 2.5008 | 2.5008 | 0.2036 |
| 150 | 5.50 | 43.88 | 2.9696 | 2.6358 | 0.2146 |
| 200 | −9.05 | 55.60 | 3.7509 | 2.7843 | 0.2267 |
| 250 | −26.61 | 67.77 | 4.3810 | 2.8585 | 0.2328 |
| 300 | −46.65 | 80.19 | 4.9062 | 2.9004 | 0.2362 |
| 350 | −68.78 | 92.74 | 5.3554 | 2.9262 | 0.2383 |
| 400 | −92.72 | 105.39 | 5.7473 | 2.9432 | 0.2397 |
| 450 | −118.24 | 118.10 | 6.0947 | 2.9549 | 0.2406 |
| 500 | −145.19 | 130.85 | 6.4065 | 2.9634 | 0.2413 |
| 600 | −202.79 | 156.44 | 6.9479 | 2.9745 | 0.2422 |
| 700 | −264.69 | 182.10 | 7.4069 | 2.9812 | 0.2428 |
| 800 | −330.28 | 207.81 | 7.8053 | 2.9856 | 0.2431 |
| 900 | −399.08 | 233.55 | 8.1572 | 2.9886 | 0.2434 |
| 1000 | −470.76 | 259.32 | 8.4722 | 2.9908 | 0.2435 |

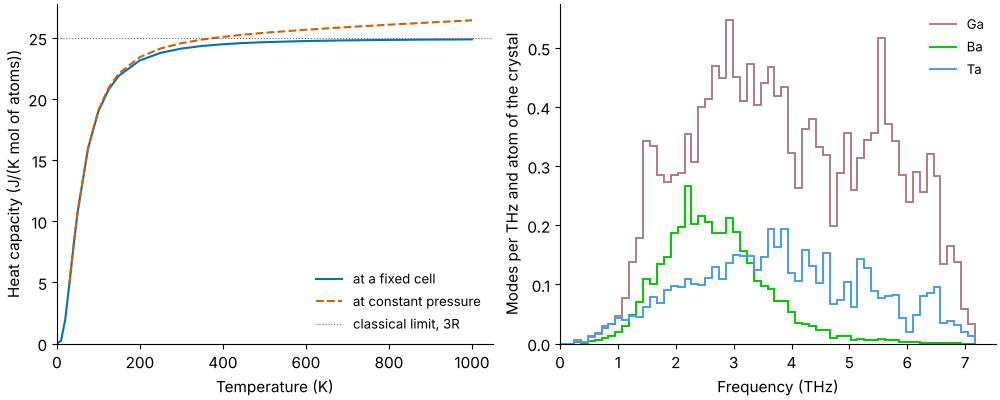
The lattice's heat capacity in F1-4 (left), and the density of the phonons from which it comes, divided among the elements by their shares of each mode's kinetic energy (right).

#### Stiffness

The cell was strained by ±0.6% in each of the six Voigt directions, with shears as engineering strains, and its atoms were relaxed each time. x, y and z are the Cartesian axes in which the conventional cell's unit vectors are a = (1.000, 0.000, 0.000), b = (0.000, 1.000, 0.000), c = (−0.040, 0.000, 0.999). Stresses are in GPa, and positive in tension.

| Strain | xx | yy | zz | yz | xz | xy | Energy (meV/atom) | Largest shift (Å) |
| --- | --- | --- | --- | --- | --- | --- | --- | --- |
| +xx | 0.503 | 0.243 | 0.179 | 0.000 | −0.017 | 0.000 | 0.206 | 0.025 |
| −xx | −0.537 | −0.253 | −0.185 | 0.000 | 0.021 | 0.000 | 0.215 | 0.024 |
| +yy | 0.244 | 0.604 | 0.344 | 0.000 | 0.020 | 0.000 | 0.247 | 0.023 |
| −yy | −0.253 | −0.616 | −0.358 | 0.000 | −0.022 | 0.000 | 0.249 | 0.026 |
| +zz | 0.178 | 0.344 | 0.754 | 0.000 | −0.015 | 0.000 | 0.310 | 0.015 |
| −zz | −0.186 | −0.359 | −0.790 | 0.000 | 0.015 | 0.000 | 0.320 | 0.016 |
| +yz | −0.001 | −0.003 | −0.002 | 0.299 | 0.000 | 0.010 | 0.122 | 0.005 |
| −yz | −0.001 | −0.003 | −0.002 | −0.299 | 0.000 | −0.010 | 0.122 | 0.005 |
| +xz | −0.020 | 0.021 | −0.018 | 0.000 | 0.159 | 0.000 | 0.065 | 0.012 |
| −xz | 0.017 | −0.021 | 0.013 | 0.000 | −0.160 | 0.000 | 0.065 | 0.012 |
| +xy | −0.003 | −0.005 | −0.001 | 0.010 | 0.000 | 0.281 | 0.115 | 0.011 |
| −xy | −0.003 | −0.005 | −0.001 | −0.010 | 0.000 | −0.281 | 0.114 | 0.011 |

Each column of the stiffness is the difference between two such stresses over 0.012. So C₁₁ = (0.503 − (−0.537))/0.012 = 86.7 GPa. Making the matrix symmetric and giving it the relaxed structure's symmetry changes no entry by more than 0.1 GPa.

| C (GPa) | xx | yy | zz | yz | xz | xy |
| --- | --- | --- | --- | --- | --- | --- |
| xx | 86.7 | 41.4 | 30.3 | 0.0 | −3.1 | 0.0 |
| yy | 41.4 | 101.6 | 58.5 | 0.0 | 3.5 | 0.0 |
| zz | 30.3 | 58.5 | 128.7 | 0.0 | −2.5 | 0.0 |
| yz | 0.0 | 0.0 | 0.0 | 49.9 | 0.0 | 1.7 |
| xz | −3.1 | 3.5 | −2.5 | 0.0 | 26.5 | 0.0 |
| xy | 0.0 | 0.0 | 0.0 | 1.7 | 0.0 | 46.9 |

Its least eigenvalue is 25.3 GPa, so it resists every strain. Its inverse is the compliance S, and one over the sum of S's upper left nine entries is the static bulk modulus under even pressure, 61.2 GPa.

#### Grüneisen parameters

The force constants were calculated again in each of the twelve strained cells. A mode with eigenvector e and angular frequency ω then has γᵢ = −⟨e|∂D/∂εᵢ|e⟩/(2ω²) = −∂ln ω/∂εᵢ, where D is the dynamical matrix, and its volume parameter is the mean of γ along x, y and z. The optical modes at Γ are these. Each tensor is given the relaxed structure's symmetry, since a supercell can have less. Modes within 0.005 THz share their mean.

| Mode | THz | Mostly | γ xx | γ yy | γ zz | γ volume |
| --- | --- | --- | --- | --- | --- | --- |
| 4 | 0.65 | Ga 44% | 4.55 | 0.63 | 1.31 | 2.16 |
| 5 | 0.77 | Ta 45% | −4.46 | −6.59 | 13.29 | 0.75 |
| 6 | 0.99 | Ga 55% | 3.70 | −2.38 | 3.71 | 1.68 |
| 7 | 1.00 | Ga 44% | 2.07 | 2.82 | 0.43 | 1.77 |
| 8 | 1.09 | Ga 62% | 2.02 | 2.86 | 0.81 | 1.90 |
| 9 | 1.19 | Ga 53% | 6.43 | 0.92 | 0.97 | 2.77 |
| 10 | 1.52 | Ga 89% | 3.01 | 1.71 | −0.02 | 1.57 |
| 11 | 1.54 | Ga 70% | 3.13 | 0.67 | 0.68 | 1.49 |
| 12 | 1.57 | Ga 71% | 2.53 | 1.37 | 0.25 | 1.38 |
| 13 | 1.62 | Ga 71% | 2.25 | 0.89 | 0.91 | 1.35 |
| 14 | 1.73 | Ga 62% | 2.87 | 0.30 | 1.99 | 1.72 |
| 15 | 1.86 | Ga 46% | 1.95 | 1.07 | 1.16 | 1.40 |
| 16 | 1.93 | Ga 57% | 1.92 | 1.22 | 2.11 | 1.75 |
| 17 | 1.94 | Ga 68% | 2.43 | 2.58 | 0.44 | 1.82 |
| 18 | 1.96 | Ba 49% | 1.83 | 3.13 | 0.67 | 1.88 |
| 19 | 2.00 | Ga 67% | 0.77 | 1.72 | 1.94 | 1.48 |
| 20 | 2.04 | Ga 90% | 2.46 | 2.49 | 1.14 | 2.03 |
| 21 | 2.09 | Ba 66% | 2.20 | 1.57 | 1.86 | 1.88 |
| 22 | 2.15 | Ga 56% | 2.96 | 2.12 | 1.41 | 2.17 |
| 23 | 2.18 | Ga 54% | 1.21 | 0.58 | 1.57 | 1.12 |
| 24 | 2.19 | Ga 73% | 2.66 | 1.69 | 1.60 | 1.98 |
| 25 | 2.21 | Ta 34% | 1.14 | 0.78 | 1.76 | 1.23 |
| 26 | 2.22 | Ba 49% | 1.60 | 1.95 | 0.99 | 1.51 |
| 27 | 2.24 | Ga 66% | 1.01 | 2.78 | 1.62 | 1.80 |
| 28 | 2.33 | Ba 52% | 1.88 | 2.55 | 1.51 | 1.98 |
| 29 | 2.35 | Ga 57% | 2.06 | 0.39 | 1.35 | 1.27 |
| 30 | 2.42 | Ba 54% | 1.81 | 1.75 | 1.67 | 1.74 |
| 31 | 2.46 | Ga 84% | 0.63 | 4.54 | 0.79 | 1.99 |
| 32 | 2.53 | Ga 60% | 2.72 | 2.26 | 0.84 | 1.94 |
| 33 | 2.53 | Ga 57% | 2.72 | 2.26 | 0.84 | 1.94 |
| 34 | 2.58 | Ga 62% | 2.09 | 2.07 | 0.77 | 1.64 |
| 35 | 2.63 | Ga 76% | 1.59 | 1.40 | 1.52 | 1.50 |
| 36 | 2.66 | Ga 66% | 2.69 | 1.96 | 1.27 | 1.97 |
| 37 | 2.70 | Ga 62% | 1.56 | 1.92 | 1.05 | 1.51 |
| 38 | 2.70 | Ga 60% | 1.56 | 1.92 | 1.05 | 1.51 |
| 39 | 2.73 | Ga 82% | 1.11 | 3.10 | 0.96 | 1.72 |
| 40 | 2.77 | Ga 56% | 1.74 | 2.90 | 1.08 | 1.91 |
| 41 | 2.89 | Ga 46% | 1.77 | 1.93 | 1.47 | 1.72 |
| 42 | 2.89 | Ga 80% | 1.77 | 1.93 | 1.47 | 1.72 |
| 43 | 2.91 | Ga 54% | 1.62 | 1.68 | 1.85 | 1.72 |
| 44 | 2.95 | Ga 52% | 1.44 | 2.37 | 1.75 | 1.86 |
| 45 | 2.95 | Ga 55% | 1.07 | 1.58 | 1.30 | 1.32 |
| 46 | 2.98 | Ga 48% | 1.19 | 1.85 | 1.52 | 1.52 |
| 47 | 3.06 | Ga 65% | 2.12 | 1.78 | 1.81 | 1.90 |
| 48 | 3.15 | Ga 52% | 1.60 | 2.57 | 0.84 | 1.67 |
| 49 | 3.17 | Ga 53% | 2.19 | 0.94 | 2.01 | 1.71 |
| 50 | 3.20 | Ga 61% | 1.15 | 1.69 | 1.40 | 1.42 |
| 51 | 3.23 | Ga 68% | 1.46 | 2.93 | −0.04 | 1.45 |
| 52 | 3.25 | Ga 71% | 1.38 | 1.53 | 1.78 | 1.56 |
| 53 | 3.26 | Ga 65% | 1.92 | 1.47 | 1.47 | 1.62 |
| 54 | 3.29 | Ga 53% | 1.77 | 2.20 | 1.07 | 1.68 |
| 55 | 3.29 | Ga 66% | 1.77 | 2.20 | 1.07 | 1.68 |
| 56 | 3.31 | Ga 48% | 1.76 | 2.44 | 0.95 | 1.72 |
| 57 | 3.32 | Ga 87% | 1.93 | 3.09 | −0.14 | 1.63 |
| 58 | 3.35 | Ga 61% | 1.32 | 1.31 | 1.59 | 1.41 |
| 59 | 3.37 | Ga 61% | 1.72 | 2.66 | 0.30 | 1.56 |
| 60 | 3.43 | Ga 55% | 1.88 | 2.68 | 0.52 | 1.69 |
| 61 | 3.54 | Ga 73% | 1.53 | 1.39 | 1.96 | 1.63 |
| 62 | 3.55 | Ga 71% | 2.37 | 2.53 | 0.91 | 1.94 |
| 63 | 3.58 | Ga 65% | 1.42 | 1.05 | 1.33 | 1.27 |
| 64 | 3.60 | Ga 60% | 1.48 | 1.33 | 1.65 | 1.49 |
| 65 | 3.62 | Ta 73% | 0.73 | 3.12 | 0.44 | 1.43 |
| 66 | 3.64 | Ga 65% | 1.93 | 1.04 | 0.61 | 1.19 |
| 67 | 3.68 | Ga 63% | 1.54 | 0.65 | 1.53 | 1.24 |
| 68 | 3.78 | Ga 73% | 0.54 | 1.64 | 2.14 | 1.44 |
| 69 | 3.87 | Ta 46% | 1.27 | 1.39 | 1.16 | 1.28 |
| 70 | 3.90 | Ga 75% | 0.33 | 2.11 | 1.91 | 1.45 |
| 71 | 3.93 | Ga 49% | 1.06 | −0.15 | 1.06 | 0.66 |
| 72 | 3.94 | Ta 56% | 0.70 | 1.91 | 1.32 | 1.31 |
| 73 | 4.02 | Ga 64% | 1.29 | 0.94 | 2.12 | 1.45 |
| 74 | 4.18 | Ga 66% | 1.02 | 0.88 | 1.43 | 1.11 |
| 75 | 4.21 | Ga 67% | 1.32 | 0.63 | 1.89 | 1.28 |
| 76 | 4.27 | Ga 68% | 1.30 | 1.04 | 2.21 | 1.52 |
| 77 | 4.32 | Ta 58% | −0.11 | 1.61 | 2.74 | 1.41 |
| 78 | 4.34 | Ta 61% | 1.04 | 0.94 | 2.49 | 1.49 |
| 79 | 4.39 | Ga 74% | 1.22 | 1.30 | 1.72 | 1.41 |
| 80 | 4.46 | Ga 87% | 0.44 | 0.75 | 4.25 | 1.82 |
| 81 | 4.53 | Ga 73% | 0.91 | 1.13 | 1.93 | 1.32 |
| 82 | 4.56 | Ga 72% | 1.69 | 0.67 | 2.25 | 1.54 |
| 83 | 4.61 | Ga 84% | 1.14 | 0.99 | 3.41 | 1.85 |
| 84 | 4.62 | Ta 53% | 1.42 | 0.19 | 1.02 | 0.88 |
| 85 | 4.75 | Ta 61% | 0.02 | 2.43 | 1.89 | 1.45 |
| 86 | 4.83 | Ga 61% | 1.38 | 0.50 | 1.28 | 1.05 |
| 87 | 4.91 | Ga 56% | 0.86 | 0.49 | 1.81 | 1.05 |
| 88 | 4.95 | Ga 61% | 0.88 | 0.89 | 2.43 | 1.40 |
| 89 | 5.08 | Ga 71% | 1.80 | 0.57 | 0.86 | 1.08 |
| 90 | 5.09 | Ga 65% | 1.01 | 1.03 | 2.73 | 1.59 |
| 91 | 5.14 | Ga 87% | 1.06 | 0.57 | 2.78 | 1.47 |
| 92 | 5.20 | Ga 61% | 0.98 | 0.97 | 1.69 | 1.21 |
| 93 | 5.22 | Ga 96% | 0.95 | 0.65 | 2.96 | 1.52 |
| 94 | 5.24 | Ga 76% | 0.99 | 1.00 | 2.20 | 1.40 |
| 95 | 5.26 | Ta 70% | 0.43 | 2.56 | 1.18 | 1.39 |
| 96 | 5.32 | Ga 83% | 1.04 | 3.36 | 0.55 | 1.65 |
| 97 | 5.33 | Ga 79% | 1.42 | 0.73 | 1.72 | 1.29 |
| 98 | 5.38 | Ga 98% | 0.58 | 2.85 | 1.39 | 1.60 |
| 99 | 5.40 | Ga 95% | 1.70 | 0.92 | 1.57 | 1.40 |
| 100 | 5.48 | Ga 67% | 0.77 | 1.12 | 1.81 | 1.23 |
| 101 | 5.49 | Ga 99% | 0.83 | 3.01 | 1.13 | 1.66 |
| 102 | 5.56 | Ga 80% | 1.22 | 0.88 | 1.49 | 1.20 |
| 103 | 5.61 | Ga 100% | 0.86 | 2.75 | 1.27 | 1.63 |
| 104 | 5.61 | Ga 100% | 0.86 | 2.75 | 1.27 | 1.63 |
| 105 | 5.63 | Ga 87% | 1.69 | 0.54 | 1.65 | 1.29 |
| 106 | 5.70 | Ga 65% | 0.89 | 1.09 | 1.30 | 1.09 |
| 107 | 5.77 | Ga 63% | 0.83 | 1.36 | 2.11 | 1.44 |
| 108 | 6.01 | Ga 87% | 0.39 | 2.45 | 0.63 | 1.16 |
| 109 | 6.06 | Ga 78% | 0.60 | 1.65 | 2.32 | 1.52 |
| 110 | 6.08 | Ga 89% | 0.76 | 1.11 | 2.98 | 1.61 |
| 111 | 6.09 | Ga 90% | 0.76 | 1.11 | 2.98 | 1.61 |
| 112 | 6.15 | Ga 98% | 0.98 | 0.58 | 3.24 | 1.60 |
| 113 | 6.23 | Ga 81% | 0.63 | 1.48 | 1.09 | 1.06 |
| 114 | 6.24 | Ga 76% | 0.63 | 1.48 | 1.09 | 1.06 |
| 115 | 6.44 | Ga 74% | 1.14 | −0.25 | 1.04 | 0.64 |
| 116 | 6.46 | Ga 82% | 0.46 | 2.80 | 0.72 | 1.33 |
| 117 | 6.55 | Ga 88% | 0.59 | 1.59 | 0.24 | 0.81 |
| 118 | 6.60 | Ga 81% | 0.58 | 2.52 | 0.89 | 1.33 |
| 119 | 6.67 | Ga 72% | −0.36 | 1.55 | 1.71 | 0.97 |
| 120 | 6.89 | Ga 91% | 1.33 | 1.52 | 0.56 | 1.14 |

Over the whole mesh, with the branches numbered by frequency at each wave vector:

| Branch | Range (THz) | Mean γ | Its standard deviation | Heat capacity at 300 K (k) | Mostly |
| --- | --- | --- | --- | --- | --- |
| 1 | 0.26 to 1.25 | 0.88 | 0.46 | 0.998 | Ta 46% |
| 2 | 0.31 to 1.39 | 1.17 | 0.27 | 0.997 | Ga 52% |
| 3 | 0.52 to 1.46 | 1.41 | 0.29 | 0.997 | Ga 60% |
| 4 | 0.61 to 1.55 | 1.50 | 0.23 | 0.996 | Ga 58% |
| 5 | 0.79 to 1.58 | 1.42 | 0.28 | 0.996 | Ga 59% |
| 6 | 0.87 to 1.60 | 1.47 | 0.22 | 0.996 | Ga 60% |
| 7 | 1.00 to 1.66 | 1.46 | 0.28 | 0.995 | Ga 60% |
| 8 | 1.13 to 1.75 | 1.35 | 0.36 | 0.995 | Ga 62% |
| 9 | 1.27 to 1.80 | 1.42 | 0.22 | 0.995 | Ga 61% |
| 10 | 1.48 to 1.85 | 1.49 | 0.22 | 0.994 | Ga 65% |
| 11 | 1.53 to 1.89 | 1.49 | 0.29 | 0.994 | Ga 63% |
| 12 | 1.57 to 1.91 | 1.49 | 0.27 | 0.993 | Ga 58% |
| 13 | 1.65 to 1.96 | 1.48 | 0.27 | 0.993 | Ga 56% |
| 14 | 1.70 to 2.01 | 1.47 | 0.25 | 0.993 | Ga 53% |
| 15 | 1.80 to 2.07 | 1.40 | 0.29 | 0.992 | Ga 50% |
| 16 | 1.84 to 2.10 | 1.41 | 0.33 | 0.992 | Ga 51% |
| 17 | 1.88 to 2.13 | 1.37 | 0.34 | 0.992 | Ga 52% |
| 18 | 1.93 to 2.17 | 1.45 | 0.30 | 0.991 | Ga 51% |
| 19 | 1.96 to 2.20 | 1.42 | 0.30 | 0.991 | Ga 51% |
| 20 | 2.02 to 2.24 | 1.47 | 0.28 | 0.990 | Ga 48% |
| 21 | 2.07 to 2.29 | 1.47 | 0.28 | 0.990 | Ga 48% |
| 22 | 2.11 to 2.33 | 1.43 | 0.28 | 0.990 | Ga 47% |
| 23 | 2.14 to 2.34 | 1.49 | 0.23 | 0.989 | Ga 46% |
| 24 | 2.19 to 2.37 | 1.44 | 0.22 | 0.989 | Ga 47% |
| 25 | 2.22 to 2.41 | 1.49 | 0.20 | 0.989 | Ga 51% |
| 26 | 2.23 to 2.45 | 1.52 | 0.18 | 0.988 | Ga 53% |
| 27 | 2.25 to 2.48 | 1.50 | 0.16 | 0.988 | Ga 55% |
| 28 | 2.32 to 2.51 | 1.56 | 0.18 | 0.988 | Ga 56% |
| 29 | 2.35 to 2.53 | 1.56 | 0.17 | 0.987 | Ga 55% |
| 30 | 2.39 to 2.57 | 1.58 | 0.15 | 0.987 | Ga 57% |
| 31 | 2.42 to 2.60 | 1.61 | 0.19 | 0.986 | Ga 57% |
| 32 | 2.46 to 2.64 | 1.59 | 0.19 | 0.986 | Ga 57% |
| 33 | 2.50 to 2.66 | 1.58 | 0.19 | 0.986 | Ga 58% |
| 34 | 2.53 to 2.69 | 1.62 | 0.14 | 0.985 | Ga 59% |
| 35 | 2.57 to 2.73 | 1.59 | 0.17 | 0.985 | Ga 61% |
| 36 | 2.61 to 2.77 | 1.60 | 0.18 | 0.985 | Ga 60% |
| 37 | 2.63 to 2.81 | 1.61 | 0.11 | 0.984 | Ga 61% |
| 38 | 2.68 to 2.85 | 1.60 | 0.11 | 0.984 | Ga 59% |
| 39 | 2.69 to 2.87 | 1.60 | 0.12 | 0.984 | Ga 60% |
| 40 | 2.74 to 2.91 | 1.61 | 0.15 | 0.983 | Ga 60% |
| 41 | 2.82 to 2.94 | 1.64 | 0.13 | 0.983 | Ga 61% |
| 42 | 2.84 to 2.96 | 1.65 | 0.11 | 0.982 | Ga 62% |
| 43 | 2.88 to 2.98 | 1.59 | 0.13 | 0.982 | Ga 62% |
| 44 | 2.90 to 3.00 | 1.60 | 0.15 | 0.982 | Ga 60% |
| 45 | 2.93 to 3.02 | 1.65 | 0.14 | 0.981 | Ga 60% |
| 46 | 2.95 to 3.04 | 1.61 | 0.14 | 0.981 | Ga 57% |
| 47 | 3.00 to 3.08 | 1.63 | 0.18 | 0.981 | Ga 57% |
| 48 | 3.00 to 3.14 | 1.57 | 0.15 | 0.980 | Ga 56% |
| 49 | 3.03 to 3.16 | 1.62 | 0.15 | 0.980 | Ga 57% |
| 50 | 3.06 to 3.21 | 1.60 | 0.16 | 0.979 | Ga 60% |
| 51 | 3.10 to 3.24 | 1.56 | 0.20 | 0.979 | Ga 58% |
| 52 | 3.16 to 3.26 | 1.53 | 0.14 | 0.978 | Ga 58% |
| 53 | 3.18 to 3.31 | 1.55 | 0.12 | 0.978 | Ga 58% |
| 54 | 3.21 to 3.36 | 1.51 | 0.13 | 0.977 | Ga 60% |
| 55 | 3.22 to 3.41 | 1.58 | 0.11 | 0.977 | Ga 65% |
| 56 | 3.28 to 3.44 | 1.55 | 0.10 | 0.976 | Ga 66% |
| 57 | 3.29 to 3.47 | 1.56 | 0.17 | 0.976 | Ga 65% |
| 58 | 3.31 to 3.49 | 1.54 | 0.20 | 0.975 | Ga 64% |
| 59 | 3.33 to 3.52 | 1.54 | 0.16 | 0.975 | Ga 65% |
| 60 | 3.40 to 3.54 | 1.52 | 0.16 | 0.975 | Ga 63% |
| 61 | 3.42 to 3.58 | 1.54 | 0.17 | 0.974 | Ga 66% |
| 62 | 3.45 to 3.62 | 1.50 | 0.19 | 0.973 | Ga 63% |
| 63 | 3.47 to 3.66 | 1.45 | 0.20 | 0.973 | Ga 63% |
| 64 | 3.55 to 3.71 | 1.42 | 0.18 | 0.972 | Ga 61% |
| 65 | 3.58 to 3.73 | 1.50 | 0.18 | 0.972 | Ga 64% |
| 66 | 3.61 to 3.76 | 1.48 | 0.20 | 0.971 | Ga 63% |
| 67 | 3.64 to 3.79 | 1.48 | 0.16 | 0.971 | Ga 64% |
| 68 | 3.69 to 3.81 | 1.48 | 0.20 | 0.970 | Ga 63% |
| 69 | 3.73 to 3.87 | 1.36 | 0.18 | 0.970 | Ga 59% |
| 70 | 3.80 to 3.89 | 1.38 | 0.23 | 0.969 | Ga 63% |
| 71 | 3.84 to 3.92 | 1.33 | 0.26 | 0.968 | Ga 62% |
| 72 | 3.87 to 3.96 | 1.41 | 0.20 | 0.968 | Ga 62% |
| 73 | 3.93 to 4.02 | 1.39 | 0.18 | 0.967 | Ga 62% |
| 74 | 3.96 to 4.17 | 1.46 | 0.19 | 0.966 | Ga 67% |
| 75 | 4.01 to 4.19 | 1.41 | 0.14 | 0.965 | Ga 67% |
| 76 | 4.03 to 4.25 | 1.40 | 0.11 | 0.964 | Ga 67% |
| 77 | 4.11 to 4.32 | 1.37 | 0.14 | 0.963 | Ga 58% |
| 78 | 4.14 to 4.33 | 1.37 | 0.15 | 0.963 | Ga 62% |
| 79 | 4.17 to 4.40 | 1.42 | 0.13 | 0.962 | Ga 67% |
| 80 | 4.20 to 4.48 | 1.52 | 0.17 | 0.961 | Ga 71% |
| 81 | 4.25 to 4.52 | 1.58 | 0.20 | 0.960 | Ga 75% |
| 82 | 4.28 to 4.56 | 1.49 | 0.18 | 0.959 | Ga 71% |
| 83 | 4.35 to 4.61 | 1.56 | 0.16 | 0.958 | Ga 74% |
| 84 | 4.36 to 4.63 | 1.52 | 0.22 | 0.958 | Ga 70% |
| 85 | 4.39 to 4.74 | 1.41 | 0.16 | 0.957 | Ga 60% |
| 86 | 4.47 to 4.83 | 1.36 | 0.24 | 0.955 | Ga 62% |
| 87 | 4.51 to 4.88 | 1.27 | 0.24 | 0.953 | Ga 66% |
| 88 | 4.59 to 4.96 | 1.42 | 0.28 | 0.952 | Ga 75% |
| 89 | 4.64 to 5.08 | 1.40 | 0.24 | 0.951 | Ga 80% |
| 90 | 4.70 to 5.10 | 1.45 | 0.26 | 0.950 | Ga 82% |
| 91 | 4.75 to 5.14 | 1.44 | 0.21 | 0.949 | Ga 83% |
| 92 | 4.82 to 5.20 | 1.28 | 0.20 | 0.948 | Ga 76% |
| 93 | 4.93 to 5.24 | 1.09 | 0.33 | 0.947 | Ga 71% |
| 94 | 4.99 to 5.25 | 1.20 | 0.20 | 0.946 | Ga 70% |
| 95 | 5.15 to 5.32 | 1.33 | 0.22 | 0.944 | Ga 74% |
| 96 | 5.20 to 5.36 | 1.29 | 0.14 | 0.943 | Ga 71% |
| 97 | 5.26 to 5.39 | 1.31 | 0.16 | 0.942 | Ga 70% |
| 98 | 5.32 to 5.43 | 1.29 | 0.18 | 0.941 | Ga 70% |
| 99 | 5.39 to 5.50 | 1.30 | 0.13 | 0.939 | Ga 75% |
| 100 | 5.44 to 5.55 | 1.48 | 0.16 | 0.938 | Ga 85% |
| 101 | 5.47 to 5.56 | 1.59 | 0.13 | 0.937 | Ga 89% |
| 102 | 5.52 to 5.61 | 1.53 | 0.12 | 0.936 | Ga 84% |
| 103 | 5.55 to 5.69 | 1.43 | 0.15 | 0.936 | Ga 80% |
| 104 | 5.60 to 5.74 | 1.45 | 0.17 | 0.934 | Ga 79% |
| 105 | 5.65 to 5.80 | 1.49 | 0.17 | 0.933 | Ga 88% |
| 106 | 5.69 to 5.83 | 1.49 | 0.20 | 0.932 | Ga 85% |
| 107 | 5.74 to 5.87 | 1.50 | 0.15 | 0.931 | Ga 73% |
| 108 | 5.85 to 6.01 | 1.57 | 0.19 | 0.928 | Ga 85% |
| 109 | 5.88 to 6.07 | 1.58 | 0.15 | 0.928 | Ga 89% |
| 110 | 5.99 to 6.15 | 1.60 | 0.11 | 0.925 | Ga 95% |
| 111 | 6.07 to 6.23 | 1.34 | 0.19 | 0.924 | Ga 83% |
| 112 | 6.13 to 6.33 | 1.20 | 0.26 | 0.922 | Ga 78% |
| 113 | 6.23 to 6.36 | 1.13 | 0.17 | 0.920 | Ga 76% |
| 114 | 6.25 to 6.40 | 0.99 | 0.12 | 0.918 | Ga 78% |
| 115 | 6.40 to 6.46 | 1.00 | 0.20 | 0.917 | Ga 79% |
| 116 | 6.44 to 6.52 | 1.16 | 0.16 | 0.915 | Ga 76% |
| 117 | 6.49 to 6.61 | 1.19 | 0.13 | 0.913 | Ga 73% |
| 118 | 6.57 to 6.74 | 1.24 | 0.20 | 0.910 | Ga 82% |
| 119 | 6.69 to 6.89 | 1.10 | 0.08 | 0.907 | Ga 79% |
| 120 | 6.83 to 7.17 | 1.14 | 0.05 | 0.902 | Ga 78% |

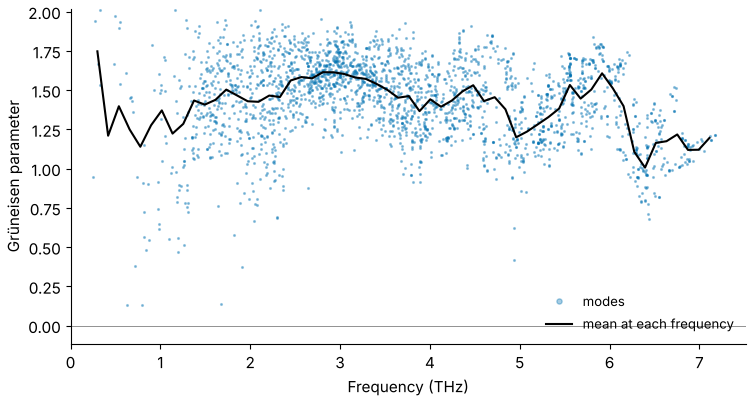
The volume Grüneisen parameters of 2,500 modes of F1-4 picked at random from the mesh, of which 2 lie outside the plot. A positive one softens as the crystal swells. Modes with a negative one hold 0.0% of the heat capacity at 300 K.

#### Expansion to first order

Warming at a fixed cell builds up a thermal pressure, positive in compression, whose slope with temperature is Σ c·γᵢ/V over the modes, where c is a mode's heat capacity. Letting the cell yield turns that into α = S·Σ c·γ/V. At 300 K, Cv = 2.9004 k per atom and V = 21.736 Å³ per atom, so Cv/V = 1.8423 MPa/K.

| Direction | γ, weighted by heat capacity | Thermal pressure's slope (MPa/K) | α (10⁻⁶/K) |
| --- | --- | --- | --- |
| xx | 1.316 | 2.424 | 17.56 |
| yy | 1.499 | 2.761 | 13.21 |
| zz | 1.531 | 2.820 | 11.78 |
| yz | 0.000 | 0.000 | 0.00 |
| xz | −0.011 | −0.020 | 0.67 |
| xy | 0.000 | 0.000 | 0.00 |

The first three add up to a volume coefficient of 42.5×10⁻⁶/K, and the shears are engineering strains. The tensor's principal values are 11.8, 13.2, 17.6×10⁻⁶/K. Zero-point motion alone swells the static cell by 0.38% in volume. The heat capacity at constant pressure adds T·V·α·C·α, which is 0.0530 k per atom at 300 K.

| T (K) | γ = αBV/Cv | α along a (10⁻⁶/K) | along b | along c | α volume | Volume over the static one (%) | Cp (J/(K mol of atoms)) |
| --- | --- | --- | --- | --- | --- | --- | --- |
| 30 | 1.492 | 5.18 | 1.40 | 2.37 | 9.02 | 0.385 | 4.847 |
| 40 | 1.486 | 7.83 | 3.17 | 3.66 | 14.72 | 0.396 | 7.950 |
| 50 | 1.475 | 9.97 | 4.84 | 4.93 | 19.80 | 0.414 | 10.776 |
| 75 | 1.451 | 13.34 | 7.98 | 7.48 | 28.86 | 0.476 | 15.991 |
| 100 | 1.437 | 15.05 | 9.89 | 9.05 | 34.03 | 0.555 | 19.080 |
| 125 | 1.429 | 15.99 | 11.04 | 10.00 | 37.06 | 0.644 | 20.931 |
| 150 | 1.424 | 16.54 | 11.77 | 10.59 | 38.92 | 0.739 | 22.099 |
| 200 | 1.418 | 17.12 | 12.57 | 11.25 | 40.96 | 0.940 | 23.422 |
| 250 | 1.416 | 17.40 | 12.98 | 11.57 | 41.98 | 1.147 | 24.124 |
| 300 | 1.414 | 17.56 | 13.21 | 11.76 | 42.55 | 1.359 | 24.556 |
| 350 | 1.413 | 17.66 | 13.35 | 11.87 | 42.90 | 1.572 | 24.852 |
| 400 | 1.413 | 17.72 | 13.45 | 11.95 | 43.13 | 1.787 | 25.075 |
| 450 | 1.412 | 17.76 | 13.51 | 12.00 | 43.29 | 2.003 | 25.253 |
| 500 | 1.412 | 17.79 | 13.56 | 12.04 | 43.41 | 2.220 | 25.404 |
| 600 | 1.412 | 17.84 | 13.62 | 12.09 | 43.56 | 2.655 | 25.656 |
| 700 | 1.411 | 17.86 | 13.66 | 12.12 | 43.65 | 3.091 | 25.871 |
| 800 | 1.411 | 17.88 | 13.68 | 12.14 | 43.71 | 3.528 | 26.065 |
| 900 | 1.411 | 17.89 | 13.70 | 12.15 | 43.75 | 3.965 | 26.248 |
| 1000 | 1.411 | 17.90 | 13.71 | 12.16 | 43.78 | 4.403 | 26.424 |

Under 30 K the mesh is too coarse for the few modes that count.

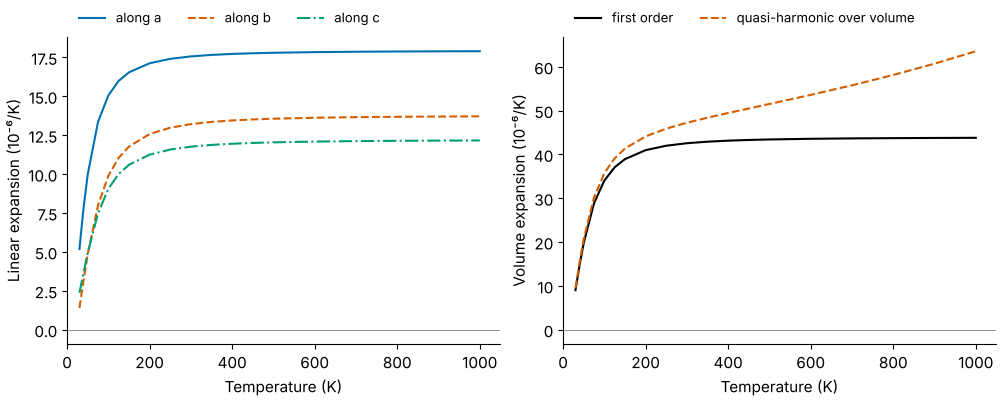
The coefficients of thermal expansion of F1-4, along the conventional cell's axes to first order (left) and of its volume (right). The quasi-harmonic curve ends where its least free energy leaves the volumes in the fit, or at 1,000 K.

#### The quasi-harmonic approximation over volume

At each of these volumes the cell's shape and the atoms were relaxed in the static potential, and the phonons were calculated again. Energies are in meV per atom, the static one being measured from the static minimum.

| Change (%) | Volume (Å³/atom) | Static energy | Static pressure (GPa) | Lowest mode (THz) | Mean (THz) | Phonons' free energy at 0 K | 300 K | 600 K | 900 K | In the fit |
| --- | --- | --- | --- | --- | --- | --- | --- | --- | --- | --- |
| −3.5 | 20.975 | 5.48 | 2.393 | 0.26 | 3.893 | 24.15 | −42.65 | −194.99 | −387.44 | yes |
| −2.0 | 21.301 | 1.73 | 1.305 | 0.26 | 3.811 | 23.64 | −44.41 | −198.42 | −392.55 | yes |
| −1.0 | 21.518 | 0.42 | 0.632 | 0.26 | 3.760 | 23.32 | −45.51 | −200.57 | −395.77 | yes |
| 0.0 | 21.736 | 0.00 | 0.000 | 0.25 | 3.708 | 23.00 | −46.65 | −202.80 | −399.08 | yes |
| 1.0 | 21.953 | 0.41 | −0.592 | 0.25 | 3.659 | 22.70 | −47.77 | −204.99 | −402.36 | yes |
| 2.0 | 22.170 | 1.59 | −1.146 | 0.24 | 3.607 | 22.38 | −48.98 | −207.36 | −405.91 | yes |
| 3.5 | 22.497 | 4.71 | −1.904 | 0.24 | 3.536 | 21.94 | −50.66 | −210.64 | −410.80 | yes |
| 5.0 | 22.823 | 9.28 | −2.576 | 0.23 | 3.468 | 21.52 | −52.33 | −213.92 | −415.70 | yes |
| 7.0 | 23.257 | 17.33 | −3.339 | 0.21 | 3.381 | 20.98 | −54.57 | −218.32 | −422.28 | yes |
| 9.5 | 23.801 | 30.12 | −4.184 | 0.21 | 3.273 | 20.30 | −57.50 | −224.09 | −430.91 | yes |

The static energy is fitted by a third-order Birch–Murnaghan curve, which gives the calculated pressures within 0.04 GPa, and the phonons' free energy by a parabola, which misses it at 300 K by at most 0.056 meV per atom. Their sum F is least at the equilibrium volume. There B = V·∂²F/∂V², α = (∂s/∂V)/B with s the entropy, and Cp = Cv + T·V·B·α².

| T (K) | Volume (Å³/atom) | B (GPa) | α volume (10⁻⁶/K) | The same to first order | Cp (J/(K mol of atoms)) |
| --- | --- | --- | --- | --- | --- |
| 0 | 21.8156 | 60.2 | 0.0 | 0.0 | 0.000 |
| 50 | 21.8241 | 59.9 | 20.7 | 19.8 | 10.857 |
| 75 | 21.8382 | 59.6 | 30.2 | 28.9 | 16.072 |
| 100 | 21.8559 | 59.2 | 35.7 | 34.0 | 19.155 |
| 125 | 21.8764 | 58.8 | 39.1 | 37.1 | 21.001 |
| 150 | 21.8990 | 58.4 | 41.3 | 38.9 | 22.166 |
| 200 | 21.9456 | 57.6 | 44.1 | 41.0 | 23.488 |
| 250 | 21.9951 | 56.7 | 45.9 | 42.0 | 24.196 |
| 300 | 22.0466 | 55.8 | 47.2 | 42.5 | 24.640 |
| 350 | 22.0989 | 55.0 | 48.4 | 42.9 | 24.954 |
| 400 | 22.1533 | 54.1 | 49.4 | 43.1 | 25.199 |
| 450 | 22.2084 | 53.2 | 50.5 | 43.3 | 25.404 |
| 500 | 22.2656 | 52.3 | 51.5 | 43.4 | 25.587 |
| 600 | 22.3829 | 50.4 | 53.6 | 43.6 | 25.917 |
| 700 | 22.5051 | 48.6 | 55.8 | 43.6 | 26.234 |
| 800 | 22.6337 | 46.7 | 58.1 | 43.7 | 26.556 |
| 900 | 22.7686 | 44.8 | 60.7 | 43.7 | 26.896 |
| 1000 | 22.9106 | 42.8 | 63.5 | 43.8 | 27.263 |

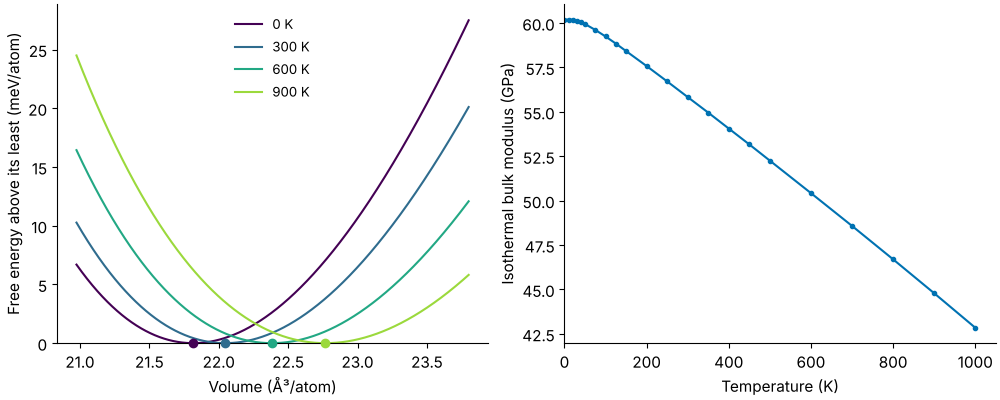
The fitted quasi-harmonic free energy of F1-4 against volume, each curve measured from its own lowest value, with a dot on each minimum that lies inside the range (left). The bulk modulus is the curvature at the minimum (right).

#### Error bars

The first-order calculation was repeated with a supercell of 800 atoms, a mesh of 12×6×2 and strains of ±1.0%. Its lowest mode is 0.28 THz. At 300 K the two runs give the following.

| Run | α along a (10⁻⁶/K) | along b | along c | α volume | γ = αBV/Cv | Static B (GPa) | Cp (J/(K mol of atoms)) | Entropy (J/(K mol of atoms)) |
| --- | --- | --- | --- | --- | --- | --- | --- | --- |
| Main | 17.56 | 13.21 | 11.76 | 42.55 | 1.41 | 61.24 | 24.56 | 40.79 |
| Repeated | 17.33 | 12.34 | 12.97 | 42.62 | 1.42 | 61.26 | 24.56 | 40.79 |

The fit over volume was repeated without an outer volume.

| Fit | B (GPa) | α volume (10⁻⁶/K) |
| --- | --- | --- |
| All volumes | 55.83 | 47.22 |
| Without the smallest | 56.03 | 46.89 |
| Without the largest | 56.13 | 46.90 |

| Value | Source | Arithmetic | Change |
| --- | --- | --- | --- |
| Volume expansion, first order (10⁻⁶/K) | supercell, mesh and strain | 42.62 − 42.55 | 0.07 |
| Volume expansion, first order (10⁻⁶/K) | the two theories | 47.22 − 42.55 | 4.67 |
| Volume expansion, quasi-harmonic over volume (10⁻⁶/K) | the two theories | 42.55 − 47.22 | −4.67 |
| Volume expansion, quasi-harmonic over volume (10⁻⁶/K) | the fit's range | 46.89 − 47.22 | −0.33 |
| Grüneisen parameter, αBV/Cv | supercell, mesh and strain | 1.42 − 1.41 | 0.01 |
| Grüneisen parameter, αBV/Cv | the two theories | 4.67 × 0.0332, which is BV/Cv in 10⁶ K | 0.16 |
| Cp (J/(K mol of atoms)) | supercell, mesh and strain | 24.56 − 24.56 | 0.00 |
| Cp (J/(K mol of atoms)) | the expansion's bar | 2 × 4.67/42.55 × 0.44, which is Cp − Cv | 0.10 |
| Vibrational entropy (J/(K mol of atoms)) | supercell, mesh and strain | 40.79 − 40.79 | 0.00 |
| Static bulk modulus (GPa) | supercell, mesh and strain | 61.26 − 61.24 | 0.02 |
| Bulk modulus, quasi-harmonic over volume (GPa) | the fit's range | 56.13 − 55.83 | 0.30 |

A value's bar is the root of the sum of the squares of its changes, and at least one in the last place that is printed.

### The polymorph's values

| At 300 K | Value | Error bar | The bar covers |
| --- | --- | --- | --- |
| Volume expansion, first order (10⁻⁶/K) | 42.5 | ±4.7 | supercell, mesh and strain; the two theories |
| Volume expansion, quasi-harmonic over volume (10⁻⁶/K) | 47.2 | ±4.7 | the two theories; the fit's range |
| Grüneisen parameter, αBV/Cv | 1.41 | ±0.16 | supercell, mesh and strain; the two theories |
| Cp (J/(K mol of atoms)) | 24.56 | ±0.10 | supercell, mesh and strain; the expansion's bar |
| Vibrational entropy (J/(K mol of atoms)) | 40.79 | ±0.01 | supercell, mesh and strain |
| Static bulk modulus (GPa) | 61.2 | ±0.1 | supercell, mesh and strain |
| Bulk modulus, quasi-harmonic over volume (GPa) | 55.8 | ±0.3 | the fit's range |
| Cp (J/(g K)) | 0.240 | ±0.001 | supercell, mesh and strain; the expansion's bar |
| Debye temperature of the hot limit, from the mean square frequency (K) | 248 | not calculated | nothing |

The linear expansion of F1-4 at 300 K, to first order and in 10⁻⁶/K, is:

| Run | Along a | Along b | Along c | Least principal value | Middle | Greatest |
| --- | --- | --- | --- | --- | --- | --- |
| Main | 17.6 | 13.2 | 11.8 | 11.8 | 13.2 | 17.6 |
| Repeated with other settings | 17.3 | 12.3 | 13.0 | 12.3 | 13.0 | 17.3 |

No bar covers anharmonicity beyond the quasi-harmonic level or the functional's error. Values above room temperature assume that the phase survives. The electrons' heat capacity is left out.

## Inelastic neutron scattering of polymorph F1-4

The phonons here are calculated in the learned interatomic potential that was used for the structure search.

A neutron that creates a phonon loses that phonon's energy, so the scattering at each momentum transfer Q maps the spectrum. For one mode of angular frequency ω and eigenvector e, the strength is |Σ b·exp(−Q·U·Q/2)·(Q·e)/√m|²·(n + 1)·ħ/(2ω). Σ runs over the primitive cell's N atoms, b is the natural element's coherent scattering length in pymatgen's table, U the atom's mean square displacement, m its mass and n the mode's occupation. The dynamical matrix is taken at Q with the atoms' positions in its phases, so e already holds the phase factor through which the atoms interfere. S(Q, E) is the sum of the strengths in an energy bin, averaged over the directions of Q, and divided by N and by the bin's width. Modes under 0.1 THz are left out.

### Polymorph F1-4

The phonons are the learned potential's, from a supercell of 2120 atoms. In each of 40 shells of Q, 0.25 1/Å thick, 100 vectors were drawn at random. The table gives S(Q, E) in thousandths of fm² per meV and atom, averaged over ranges of Q in 1/Å. Empty rows are skipped. Below the optical modes the scattering comes from few of the vectors, and is the least sure. Warming fills the low modes, but its thermal factor also weakens every one-phonon line, so the warm spectrum can lie under the cold one at high energies.

| Energy (meV) | 20 K, Q 0 to 2 | 20 K, Q 2 to 4 | 20 K, Q 4 to 6 | 20 K, Q 6 to 8 | 20 K, Q 8 to 10 | 300 K, Q 2 to 10 |
| --- | --- | --- | --- | --- | --- | --- |
| 0.0 to 0.8 | 0.1 | 0.3 | 25.5 | 56.8 | 0.1 | 184.2 |
| 0.8 to 1.5 | 0.1 | 4.3 | 23.6 | 51.7 | 37.2 | 213.1 |
| 1.5 to 2.3 | 0.3 | 12.3 | 36.5 | 59.2 | 76.9 | 288.7 |
| 2.3 to 3.1 | 0.3 | 13.4 | 36.8 | 70.0 | 112.8 | 298.4 |
| 3.1 to 3.9 | 0.4 | 18.4 | 38.0 | 110.0 | 137.3 | 331.2 |
| 3.9 to 4.6 | 0.7 | 21.0 | 46.8 | 97.3 | 151.6 | 298.1 |
| 4.6 to 5.4 | 1.6 | 34.9 | 98.7 | 183.2 | 265.9 | 427.6 |
| 5.4 to 6.2 | 2.7 | 51.7 | 144.0 | 239.0 | 367.9 | 522.1 |
| 6.2 to 6.9 | 4.0 | 75.4 | 200.7 | 369.5 | 566.9 | 713.9 |
| 6.9 to 7.7 | 4.0 | 54.2 | 144.7 | 267.3 | 422.6 | 496.5 |
| 7.7 to 8.5 | 3.8 | 55.0 | 141.4 | 261.3 | 387.9 | 450.4 |
| 8.5 to 9.3 | 4.1 | 55.8 | 149.3 | 271.6 | 401.6 | 439.9 |
| 9.3 to 10.0 | 3.9 | 53.3 | 134.2 | 257.5 | 395.6 | 395.1 |
| 10.0 to 10.8 | 4.4 | 54.9 | 149.6 | 274.2 | 435.3 | 401.6 |
| 10.8 to 11.6 | 5.2 | 58.1 | 156.4 | 273.1 | 416.8 | 380.9 |
| 11.6 to 12.3 | 5.4 | 60.3 | 162.2 | 288.5 | 439.8 | 380.2 |
| 12.3 to 13.1 | 4.5 | 47.5 | 129.1 | 233.9 | 350.4 | 295.1 |
| 13.1 to 13.9 | 5.1 | 48.9 | 128.3 | 229.9 | 343.7 | 280.3 |
| 13.9 to 14.7 | 4.5 | 39.5 | 104.1 | 191.5 | 298.4 | 224.8 |
| 14.7 to 15.4 | 5.2 | 43.6 | 114.5 | 210.2 | 336.0 | 243.2 |
| 15.4 to 16.2 | 4.8 | 38.1 | 95.8 | 168.5 | 269.0 | 193.1 |
| 16.2 to 17.0 | 3.8 | 27.9 | 69.7 | 132.4 | 199.8 | 142.2 |
| 17.0 to 17.7 | 3.7 | 25.4 | 66.5 | 119.2 | 198.9 | 129.8 |
| 17.7 to 18.5 | 4.5 | 28.2 | 70.3 | 129.1 | 185.0 | 129.0 |
| 18.5 to 19.3 | 3.8 | 23.3 | 58.0 | 112.4 | 173.5 | 110.9 |
| 19.3 to 20.0 | 2.7 | 14.1 | 36.4 | 69.4 | 103.7 | 64.9 |
| 20.0 to 20.8 | 4.1 | 22.0 | 55.2 | 110.8 | 162.4 | 101.5 |
| 20.8 to 21.6 | 3.0 | 16.0 | 40.9 | 73.6 | 110.1 | 68.1 |
| 21.6 to 22.4 | 4.7 | 20.4 | 54.4 | 101.1 | 153.8 | 92.8 |
| 22.4 to 23.1 | 6.9 | 26.0 | 66.6 | 124.1 | 195.5 | 106.8 |
| 23.1 to 23.9 | 4.8 | 18.3 | 48.0 | 93.5 | 145.2 | 79.8 |
| 23.9 to 24.7 | 4.0 | 15.1 | 39.8 | 77.0 | 118.1 | 64.0 |
| 24.7 to 25.4 | 3.6 | 13.2 | 36.0 | 66.3 | 107.7 | 57.7 |
| 25.4 to 26.2 | 2.8 | 11.3 | 30.3 | 55.2 | 84.4 | 50.4 |
| 26.2 to 27.0 | 4.4 | 13.7 | 40.0 | 73.0 | 118.2 | 65.7 |
| 27.0 to 27.8 | 1.9 | 7.4 | 19.4 | 37.2 | 58.8 | 32.8 |
| 27.8 to 28.5 | 2.2 | 7.4 | 19.5 | 38.7 | 58.0 | 31.6 |
| 28.5 to 29.3 | 0.7 | 2.7 | 5.4 | 12.1 | 17.0 | 10.1 |
| 29.3 to 30.1 | 0.2 | 0.9 | 2.1 | 3.4 | 5.8 | 3.3 |

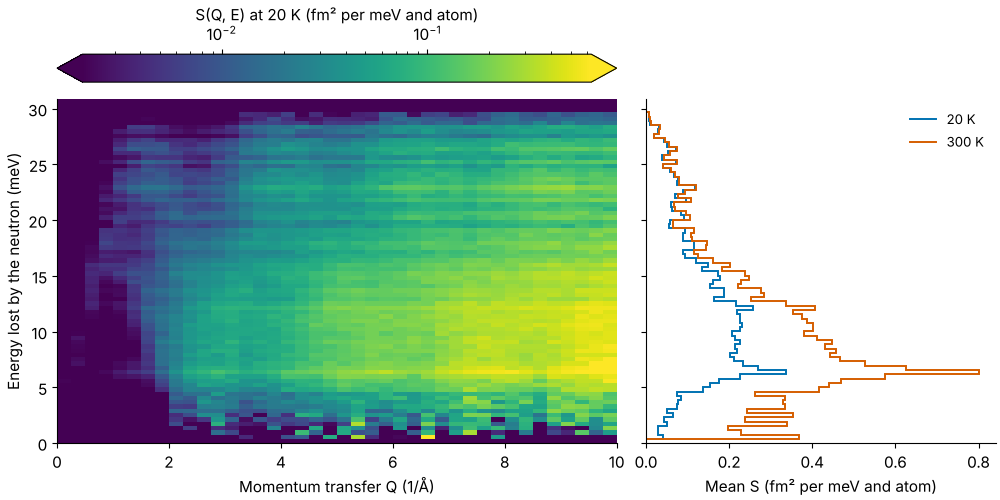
The coherent one-phonon scattering by a powder of F1-4 at 20 K (left, on a logarithmic scale), and its mean over Q from 2 to 10 1/Å at two temperatures (right). The speckle comes from sampling 100 vectors in each shell of Q.

These are the peaks of the mean spectrum at 20 K. A peak is a bin, 0.39 meV wide, that stands over three combined standard errors above the dip between it and any higher one. The search starts after the first bin that lies wholly above 0.1 THz, and at most the ten highest are listed.

| Energy (meV) | THz | S (fm² per meV and atom) | Standard error of S over ten batches of directions |
| --- | --- | --- | --- |
| 6.4 | 1.54 | 0.3375 | ±0.0086 |
| 12.1 | 2.94 | 0.2565 | ±0.0038 |
| 13.7 | 3.31 | 0.1878 | ±0.0036 |
| 14.8 | 3.59 | 0.1780 | ±0.0019 |
| 16.0 | 3.87 | 0.1501 | ±0.0015 |
| 17.9 | 4.33 | 0.1163 | ±0.0026 |
| 20.2 | 4.89 | 0.0917 | ±0.0029 |
| 21.8 | 5.27 | 0.0950 | ±0.0014 |
| 22.9 | 5.55 | 0.1181 | ±0.0022 |
| 25.3 | 6.11 | 0.0719 | ±0.0017 |

### Limits

The bars cover the sampling alone. Incoherent scattering, absorption, scattering by several phonons and the modes' widths are left out, as is which Q and E an instrument can reach.

## Powder patterns and thermal motion of polymorph F1-4

DFT here is VASP in r²SCAN+rVV10.

The phonons here are calculated in the learned interatomic potential that was used for the structure search.

A powder pattern is how a laboratory would recognise the phase. The lines' places follow from the cell by Bragg's law, λ = 2d sin θ, and their strengths from the structure factor F = Σ f·exp(−2π² g·U·g)·exp(2πi g·r), summed over the atoms. Here g is the reciprocal vector of length 1/d, r an atom's place, U its tensor of mean square displacements, and f its scattering strength. For X-rays f starts at the atomic number and falls with sin θ/λ, and for neutrons it's a fixed length, which doesn't grow with the atomic number. Both come from standard tables for neutral, natural atoms. The wavelength is set to λ = 1.5406 Å (copper Kα₁) throughout.

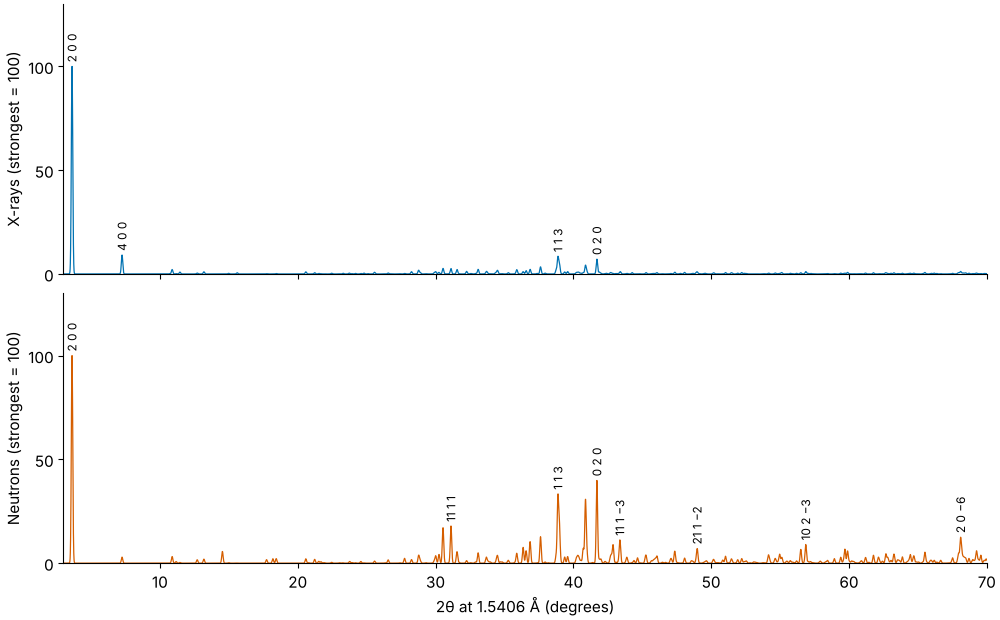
The calculated powder pattern of F1-4, for X-rays (top) and neutrons (bottom). Lines are given a full width of 0.12°, and some strong peaks are labelled, in the conventional cell of F1-4, by the reflection that adds the most at their top.

### Polymorph F1-4

DFT's static cell, in Cm, has a = 48.486, b = 4.309 and c = 8.225 Å, with α = 90.0°, β = 92.3° and γ = 90.0°. The thermal strain comes from the learned potential's phonons in twelve strained cells. To first order it is the elastic compliance times Σ E·γ/V, where E is a mode's energy with its zero-point part, γ its Grüneisen tensor and V the volume. At 300 K that gives 0.55%, 0.43% and 0.38% along a, b and c. The cell then has a = 48.752, b = 4.328 and c = 8.256 Å, with α = 90.0°, β = 92.3° and γ = 90.0°, which is 1.4% larger in volume. The fractional coordinates are left as DFT's.

#### Thermal motion

An atom of mass m has U = Σ E·e·e*/(m·ω²), averaged over the mesh's wave vectors and summed over the branches, where E is a mode's energy with its zero-point part and e the atom's part of its eigenvector. These come from the learned potential's harmonic phonons, on a mesh of 16×8×2. A finite mesh misses a little of the longest waves' motion. At 300 K the distinct sites have the following, in Å², with B = 8π²U for the mean.

| Element and Wyckoff letter | x | y | z | Least U | Middle | Greatest | Mean U | B |
| --- | --- | --- | --- | --- | --- | --- | --- | --- |
| Ga a | 0.3192 | 0.5000 | 0.4369 | 0.0076 | 0.0113 | 0.0173 | 0.0121 | 0.95 |
| Ga a | 0.0634 | 0.0000 | 0.0078 | 0.0093 | 0.0111 | 0.0247 | 0.0150 | 1.19 |
| Ga a | 0.4625 | 0.5000 | 0.6649 | 0.0099 | 0.0109 | 0.0140 | 0.0116 | 0.92 |
| Ga a | 0.3625 | 0.5000 | 0.6506 | 0.0089 | 0.0111 | 0.0175 | 0.0125 | 0.99 |
| Ga a | 0.1814 | 0.0000 | 0.2337 | 0.0068 | 0.0082 | 0.0099 | 0.0083 | 0.66 |
| Ga a | 0.1466 | 0.5000 | 0.5428 | 0.0094 | 0.0095 | 0.0153 | 0.0114 | 0.90 |
| Ga a | 0.1742 | 0.0000 | 0.5474 | 0.0086 | 0.0086 | 0.0156 | 0.0109 | 0.86 |
| Ga a | 0.3451 | 0.0000 | 0.8388 | 0.0074 | 0.0090 | 0.0344 | 0.0169 | 1.34 |
| Ga a | 0.4517 | 0.0000 | 0.4798 | 0.0104 | 0.0104 | 0.0272 | 0.0160 | 1.26 |
| Ga a | 0.2295 | 0.0000 | 0.5983 | 0.0061 | 0.0072 | 0.0106 | 0.0080 | 0.63 |
| Ga a | 0.3696 | 0.5000 | 0.9796 | 0.0097 | 0.0137 | 0.0147 | 0.0127 | 1.00 |
| Ga a | 0.0644 | 0.0000 | 0.6909 | 0.0096 | 0.0110 | 0.0237 | 0.0148 | 1.17 |
| Ga a | 0.1522 | 0.5000 | 0.2099 | 0.0084 | 0.0093 | 0.0142 | 0.0107 | 0.84 |
| Ga a | 0.3230 | 0.5000 | 0.1128 | 0.0069 | 0.0119 | 0.0147 | 0.0111 | 0.88 |
| Ga a | 0.2332 | 0.0000 | 0.9395 | 0.0057 | 0.0057 | 0.0111 | 0.0075 | 0.59 |
| Ga a | 0.0973 | 0.5000 | 0.0209 | 0.0089 | 0.0138 | 0.0193 | 0.0140 | 1.10 |
| Ga a | 0.2937 | 0.0000 | 0.2861 | 0.0070 | 0.0094 | 0.0095 | 0.0086 | 0.68 |
| Ga a | 0.4181 | 0.5000 | 0.1564 | 0.0095 | 0.0148 | 0.0176 | 0.0140 | 1.10 |
| Ga a | 0.0530 | 0.5000 | 0.5071 | 0.0092 | 0.0113 | 0.0148 | 0.0118 | 0.93 |
| Ga a | 0.4524 | 0.0000 | 0.1654 | 0.0095 | 0.0106 | 0.0268 | 0.0156 | 1.23 |
| Ga a | 0.1951 | 0.5000 | 0.7755 | 0.0068 | 0.0086 | 0.0201 | 0.0118 | 0.93 |
| Ga a | 0.0983 | 0.5000 | 0.6967 | 0.0094 | 0.0141 | 0.0147 | 0.0127 | 1.01 |
| Ga a | 0.4165 | 0.5000 | 0.4802 | 0.0092 | 0.0148 | 0.0182 | 0.0141 | 1.11 |
| Ga a | 0.0528 | 0.5000 | 0.1881 | 0.0090 | 0.0113 | 0.0161 | 0.0122 | 0.96 |
| Ga a | 0.4638 | 0.5000 | 0.9886 | 0.0097 | 0.0108 | 0.0148 | 0.0118 | 0.93 |
| Ga a | 0.2831 | 0.0000 | 0.6192 | 0.0057 | 0.0078 | 0.0129 | 0.0088 | 0.69 |
| Ba a | 0.4139 | 0.0000 | 0.8129 | 0.0069 | 0.0083 | 0.0090 | 0.0081 | 0.64 |
| Ba a | 0.0050 | 0.0000 | 0.3381 | 0.0103 | 0.0105 | 0.0119 | 0.0109 | 0.86 |
| Ba a | 0.1426 | 0.0000 | 0.8884 | 0.0072 | 0.0094 | 0.0116 | 0.0094 | 0.74 |
| Ba a | 0.0110 | 0.5000 | 0.8362 | 0.0101 | 0.0105 | 0.0121 | 0.0109 | 0.86 |
| Ba a | 0.3699 | 0.0000 | 0.3052 | 0.0084 | 0.0108 | 0.0146 | 0.0113 | 0.89 |
| Ba a | 0.1047 | 0.0000 | 0.3563 | 0.0082 | 0.0087 | 0.0097 | 0.0089 | 0.70 |
| Ta a | 0.2043 | 0.5000 | 0.4444 | 0.0053 | 0.0081 | 0.0097 | 0.0077 | 0.61 |
| Ta a | 0.2913 | 0.0000 | 0.9518 | 0.0047 | 0.0049 | 0.0063 | 0.0053 | 0.42 |
| Ta a | 0.2373 | 0.0000 | 0.2653 | 0.0048 | 0.0057 | 0.0059 | 0.0055 | 0.43 |
| Ta a | 0.3080 | 0.5000 | 0.7653 | 0.0055 | 0.0062 | 0.0083 | 0.0067 | 0.53 |
| Ta a | 0.2659 | 0.5000 | 0.1029 | 0.0042 | 0.0047 | 0.0064 | 0.0051 | 0.40 |
| Ta a | 0.2078 | 0.5000 | 0.0916 | 0.0050 | 0.0062 | 0.0078 | 0.0063 | 0.50 |
| Ta a | 0.2618 | 0.5000 | 0.4469 | 0.0039 | 0.0051 | 0.0088 | 0.0059 | 0.47 |
| Ta a | 0.2518 | 0.5000 | 0.7742 | 0.0039 | 0.0058 | 0.0065 | 0.0054 | 0.43 |

| T (K) | Mean U of Ga | Mean U of Ba | Mean U of Ta |
| --- | --- | --- | --- |
| 0 | 0.0023 | 0.0016 | 0.0009 |
| 100 | 0.0045 | 0.0036 | 0.0022 |
| 200 | 0.0082 | 0.0067 | 0.0041 |
| 300 | 0.0121 | 0.0099 | 0.0060 |
| 400 | 0.0160 | 0.0131 | 0.0079 |
| 600 | 0.0239 | 0.0197 | 0.0119 |
| 900 | 0.0358 | 0.0294 | 0.0178 |

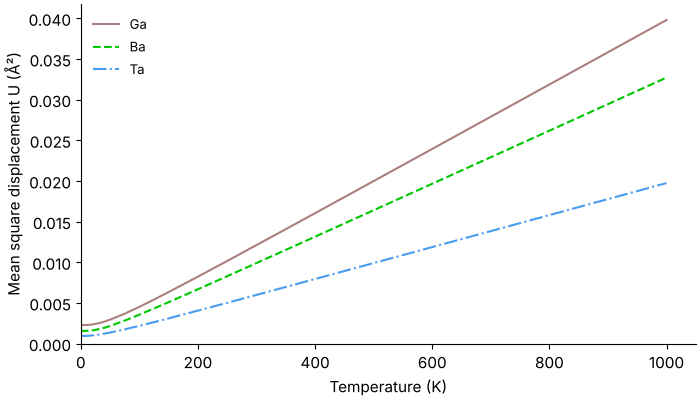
The harmonic mean square displacement along one direction in F1-4, averaged over directions and over each element's atoms. What remains at 0 K is zero-point motion.

#### The strongest X-ray line, worked through

For 2 0 0, d = 24.3565 Å, so 2θ = 3.62° and sin θ/λ = 0.0205 per Å. Each element's sum is over its atoms in the calculated cell of 40, and holds their phases and thermal factors.

| Element | f (electrons) | Sum, real part | Imaginary part |
| --- | --- | --- | --- |
| Ga | 30.86 | −0.078 | −0.013 |
| Ba | 55.68 | 2.426 | 0.263 |
| Ta | 72.74 | −7.271 | −0.322 |

Adding f times each sum gives |F| = 396.4 electrons. The line's strength is |F|² times the number of equivalent reflections, 2, times the Lorentz and polarisation factor (1 + cos²2θ)/(sin²θ·cos θ) = 1996.6. Neutrons have the same form without the factor 1 + cos²2θ.

#### Lines

From 2θ = 3.1° to 70°, 128 distinct reflections reach 1% of the strongest for X-rays or for neutrons. Reflections that overlap are listed apart.

| h k l | d (Å) | 2θ (°) | Equivalents | X-ray F (electrons) | X-ray strength (strongest = 100) | Neutron F (fm) | Neutron strength (strongest = 100) |
| --- | --- | --- | --- | --- | --- | --- | --- |
| 2 0 0 | 24.3565 | 3.62 | 2 | 396.4 | 100.0 | 38.5 | 100.0 |
| 4 0 0 | 12.1783 | 7.25 | 2 | 239.9 | 9.1 | 13.1 | 2.9 |
| 6 0 0 | 8.1188 | 10.89 | 2 | 174.5 | 2.1 | 20.6 | 3.2 |
| 4 0 −1 | 6.9610 | 12.71 | 2 | 90.1 | 0.4 | 17.1 | 1.6 |
| 4 0 1 | 6.7061 | 13.19 | 2 | 148.0 | 1.0 | 19.4 | 1.9 |
| 8 0 0 | 6.0891 | 14.54 | 2 | 9.2 | 0.0 | 36.4 | 5.6 |
| 8 0 −1 | 4.9959 | 17.74 | 2 | 70.1 | 0.1 | 24.1 | 1.7 |
| 10 0 0 | 4.8713 | 18.20 | 2 | 26.3 | 0.0 | 27.9 | 2.1 |
| 8 0 1 | 4.8077 | 18.44 | 2 | 93.5 | 0.2 | 28.6 | 2.2 |
| 1 1 0 | 4.3106 | 20.59 | 4 | 163.5 | 1.0 | 22.1 | 2.1 |
| 3 1 0 | 4.1816 | 21.23 | 4 | 130.9 | 0.6 | 21.3 | 1.8 |
| 8 0 2 | 3.3530 | 26.56 | 2 | 201.8 | 0.5 | 34.7 | 1.6 |
| 10 0 −2 | 3.2121 | 27.75 | 2 | 158.9 | 0.3 | 43.9 | 2.3 |
| 9 1 −1 | 3.1556 | 28.26 | 4 | 229.0 | 1.0 | 26.7 | 1.7 |
| 9 1 1 | 3.1005 | 28.77 | 4 | 304.6 | 1.7 | 38.5 | 3.3 |
| 1 1 −2 | 2.9855 | 29.90 | 4 | 176.6 | 0.5 | 22.6 | 1.1 |
| 1 1 2 | 2.9749 | 30.01 | 4 | 247.8 | 1.1 | 40.9 | 3.5 |
| 3 1 −2 | 2.9518 | 30.25 | 4 | 121.6 | 0.3 | 42.0 | 3.6 |
| 11 1 −1 | 2.9250 | 30.54 | 4 | 362.6 | 2.2 | 88.4 | 15.7 |
| 3 1 2 | 2.9215 | 30.58 | 4 | 189.5 | 0.6 | 29.2 | 1.7 |
| 11 1 1 | 2.8715 | 31.12 | 4 | 399.8 | 2.5 | 95.7 | 17.8 |
| 13 1 0 | 2.8328 | 31.56 | 4 | 256.5 | 1.0 | 42.1 | 3.3 |
| 5 1 2 | 2.8317 | 31.57 | 4 | 256.9 | 1.0 | 31.1 | 1.8 |
| 7 1 −2 | 2.7732 | 32.25 | 4 | 291.1 | 1.3 | 25.7 | 1.2 |
| 4 0 −3 | 2.7057 | 33.08 | 2 | 77.9 | 0.0 | 39.5 | 1.4 |
| 13 1 −1 | 2.7046 | 33.10 | 4 | 376.3 | 2.0 | 44.7 | 3.5 |
| 4 0 3 | 2.6595 | 33.67 | 2 | 350.0 | 0.8 | 53.7 | 2.4 |
| 18 0 −1 | 2.6026 | 34.43 | 2 | 259.8 | 0.4 | 43.9 | 1.6 |
| 15 1 0 | 2.5975 | 34.50 | 4 | 350.0 | 1.6 | 43.4 | 3.0 |
| 18 0 1 | 2.5414 | 35.29 | 2 | 297.7 | 0.5 | 36.2 | 1.0 |
| 15 1 −1 | 2.5007 | 35.88 | 4 | 371.1 | 1.6 | 50.3 | 3.8 |
| 16 0 −2 | 2.4979 | 35.92 | 2 | 318.5 | 0.6 | 41.2 | 1.3 |
| 8 0 3 | 2.4692 | 36.36 | 2 | 441.0 | 1.1 | 102.1 | 7.6 |
| 15 1 1 | 2.4551 | 36.57 | 4 | 378.5 | 1.6 | 64.3 | 6.0 |
| 10 0 −3 | 2.4369 | 36.85 | 2 | 434.6 | 1.0 | 98.7 | 6.9 |
| 20 0 0 | 2.4357 | 36.87 | 2 | 465.0 | 1.2 | 71.3 | 3.6 |
| 17 1 0 | 2.3892 | 37.62 | 4 | 569.5 | 3.4 | 96.5 | 12.7 |
| 1 1 −3 | 2.3220 | 38.75 | 4 | 410.1 | 1.7 | 49.7 | 3.2 |
| 17 1 −1 | 2.3157 | 38.86 | 4 | 235.7 | 0.5 | 34.0 | 1.5 |
| 1 1 3 | 2.3146 | 38.88 | 4 | 863.3 | 7.3 | 151.2 | 29.5 |
| 3 1 −3 | 2.3085 | 38.98 | 4 | 693.6 | 4.7 | 115.6 | 17.1 |
| 18 0 −2 | 2.3056 | 39.04 | 2 | 257.7 | 0.3 | 42.9 | 1.2 |
| 3 1 3 | 2.2867 | 39.37 | 4 | 316.7 | 1.0 | 48.4 | 2.9 |
| 5 1 −3 | 2.2752 | 39.58 | 4 | 209.7 | 0.4 | 33.6 | 1.4 |
| 17 1 1 | 2.2746 | 39.59 | 4 | 277.3 | 0.7 | 37.7 | 1.8 |
| 5 1 3 | 2.2407 | 40.21 | 4 | 260.4 | 0.6 | 42.6 | 2.2 |
| 12 0 3 | 2.2354 | 40.31 | 2 | 382.3 | 0.7 | 70.2 | 3.0 |
| 15 1 −2 | 2.2305 | 40.41 | 4 | 272.9 | 0.7 | 43.8 | 2.3 |
| 22 0 0 | 2.2142 | 40.72 | 2 | 389.1 | 0.7 | 108.4 | 7.0 |
| 19 1 0 | 2.2058 | 40.88 | 4 | 679.6 | 4.1 | 159.0 | 29.8 |
| 14 0 −3 | 2.2009 | 40.97 | 2 | 515.4 | 1.2 | 95.4 | 5.3 |
| 0 2 0 | 2.1638 | 41.71 | 2 | 1301.1 | 7.1 | 263.8 | 39.6 |
| 2 2 0 | 2.1553 | 41.88 | 4 | 325.8 | 0.9 | 38.1 | 1.6 |
| 19 1 −1 | 2.1495 | 42.00 | 4 | 207.7 | 0.4 | 41.2 | 1.9 |
| 14 0 3 | 2.1165 | 42.69 | 2 | 344.7 | 0.5 | 60.6 | 2.0 |
| 19 1 1 | 2.1128 | 42.76 | 4 | 212.6 | 0.4 | 51.6 | 2.9 |
| 9 1 3 | 2.1074 | 42.88 | 4 | 185.5 | 0.3 | 89.7 | 8.7 |
| 11 1 −3 | 2.0850 | 43.36 | 4 | 175.3 | 0.2 | 89.7 | 8.5 |
| 16 0 −3 | 2.0827 | 43.41 | 2 | 478.9 | 0.9 | 82.6 | 3.6 |
| 2 0 −4 | 2.0620 | 43.87 | 2 | 90.3 | 0.0 | 44.8 | 1.0 |
| 8 2 0 | 2.0389 | 44.40 | 4 | 12.5 | 0.0 | 34.1 | 1.2 |
| 11 1 3 | 2.0276 | 44.65 | 4 | 34.9 | 0.0 | 50.1 | 2.5 |
| 13 1 −3 | 2.0037 | 45.22 | 4 | 71.2 | 0.0 | 42.0 | 1.7 |
| 16 0 3 | 2.0011 | 45.28 | 2 | 375.3 | 0.5 | 71.3 | 2.5 |
| 19 1 −2 | 1.9737 | 45.94 | 4 | 136.8 | 0.1 | 37.7 | 1.4 |
| 18 0 −3 | 1.9688 | 46.07 | 2 | 374.9 | 0.5 | 75.3 | 2.7 |
| 8 0 4 | 1.9300 | 47.05 | 2 | 228.7 | 0.2 | 54.6 | 1.4 |
| 10 0 −4 | 1.9272 | 47.12 | 2 | 192.8 | 0.1 | 57.1 | 1.5 |
| 15 1 −3 | 1.9193 | 47.32 | 4 | 138.0 | 0.1 | 35.8 | 1.2 |
| 19 1 2 | 1.9178 | 47.36 | 4 | 329.6 | 0.7 | 68.8 | 4.3 |
| 18 0 3 | 1.8912 | 48.07 | 2 | 494.0 | 0.7 | 74.0 | 2.4 |
| 20 0 −3 | 1.8607 | 48.91 | 2 | 416.6 | 0.5 | 51.4 | 1.1 |
| 21 1 −2 | 1.8582 | 48.98 | 4 | 266.1 | 0.4 | 52.2 | 2.4 |
| 1 1 4 | 1.8578 | 48.99 | 4 | 169.7 | 0.2 | 45.3 | 1.8 |
| 3 1 −4 | 1.8573 | 49.01 | 4 | 201.1 | 0.2 | 44.6 | 1.7 |
| 17 1 −3 | 1.8342 | 49.66 | 4 | 116.1 | 0.1 | 35.1 | 1.0 |
| 10 2 −2 | 1.7946 | 50.84 | 4 | 121.2 | 0.1 | 41.8 | 1.4 |
| 20 0 3 | 1.7880 | 51.04 | 2 | 499.4 | 0.7 | 90.8 | 3.3 |
| 17 1 3 | 1.7744 | 51.46 | 4 | 310.2 | 0.5 | 47.9 | 1.8 |
| 22 0 −3 | 1.7595 | 51.93 | 2 | 398.1 | 0.4 | 65.1 | 1.7 |
| 19 1 −3 | 1.7504 | 52.22 | 4 | 347.3 | 0.6 | 49.1 | 1.9 |
| 19 1 3 | 1.6923 | 54.15 | 4 | 136.1 | 0.1 | 61.2 | 2.7 |
| 4 2 −3 | 1.6899 | 54.24 | 4 | 59.0 | 0.0 | 37.8 | 1.0 |
| 4 2 3 | 1.6784 | 54.64 | 4 | 291.8 | 0.4 | 51.4 | 1.9 |
| 21 1 −3 | 1.6692 | 54.96 | 4 | 232.8 | 0.2 | 77.4 | 4.3 |
| 27 1 0 | 1.6653 | 55.11 | 4 | 230.9 | 0.2 | 45.6 | 1.5 |
| 18 2 −1 | 1.6638 | 55.16 | 4 | 214.1 | 0.2 | 42.1 | 1.3 |
| 16 2 −2 | 1.6355 | 56.20 | 4 | 269.4 | 0.3 | 39.6 | 1.1 |
| 8 2 3 | 1.6274 | 56.50 | 4 | 357.5 | 0.5 | 96.3 | 6.3 |
| 10 2 −3 | 1.6180 | 56.86 | 4 | 354.7 | 0.5 | 93.5 | 5.9 |
| 20 2 0 | 1.6176 | 56.87 | 4 | 389.8 | 0.6 | 67.9 | 3.1 |
| 18 2 −2 | 1.5778 | 58.45 | 4 | 219.7 | 0.2 | 41.4 | 1.1 |
| 29 1 0 | 1.5659 | 58.93 | 4 | 188.8 | 0.1 | 57.1 | 2.1 |
| 12 2 3 | 1.5547 | 59.40 | 4 | 322.1 | 0.4 | 67.2 | 2.9 |
| 22 2 0 | 1.5476 | 59.70 | 4 | 314.9 | 0.4 | 102.7 | 6.6 |
| 14 2 −3 | 1.5430 | 59.90 | 4 | 434.0 | 0.7 | 90.9 | 5.2 |
| 17 1 4 | 1.5359 | 60.20 | 4 | 79.6 | 0.0 | 41.1 | 1.0 |
| 14 2 3 | 1.5130 | 61.21 | 4 | 296.3 | 0.3 | 58.5 | 2.1 |
| 16 2 −3 | 1.5005 | 61.77 | 4 | 411.1 | 0.6 | 79.8 | 3.8 |
| 2 2 −4 | 1.4927 | 62.13 | 4 | 81.3 | 0.0 | 42.2 | 1.0 |
| 19 1 4 | 1.4812 | 62.67 | 4 | 397.7 | 0.5 | 86.9 | 4.4 |
| 21 1 −4 | 1.4783 | 62.81 | 4 | 243.0 | 0.2 | 65.7 | 2.5 |
| 11 1 −5 | 1.4732 | 63.05 | 4 | 311.8 | 0.3 | 47.7 | 1.3 |
| 16 2 3 | 1.4691 | 63.24 | 4 | 324.7 | 0.3 | 68.8 | 2.7 |
| 9 1 5 | 1.4682 | 63.29 | 4 | 251.5 | 0.2 | 55.4 | 1.8 |
| 18 2 −3 | 1.4562 | 63.87 | 4 | 326.1 | 0.3 | 72.9 | 3.0 |
| 13 1 −5 | 1.4449 | 64.43 | 4 | 193.7 | 0.1 | 56.1 | 1.8 |
| 28 0 3 | 1.4442 | 64.47 | 2 | 312.5 | 0.2 | 79.9 | 1.8 |
| 8 2 4 | 1.4403 | 64.66 | 4 | 192.2 | 0.1 | 52.4 | 1.5 |
| 10 2 −4 | 1.4391 | 64.72 | 4 | 157.8 | 0.1 | 54.3 | 1.6 |
| 18 2 3 | 1.4240 | 65.50 | 4 | 429.5 | 0.6 | 71.7 | 2.8 |
| 30 0 −3 | 1.4234 | 65.52 | 2 | 355.7 | 0.2 | 96.8 | 2.6 |
| 20 2 −3 | 1.4108 | 66.19 | 4 | 365.6 | 0.4 | 50.3 | 1.4 |
| 34 0 1 | 1.4021 | 66.65 | 2 | 272.5 | 0.1 | 63.6 | 1.1 |
| 33 1 −1 | 1.3862 | 67.52 | 4 | 314.9 | 0.3 | 66.0 | 2.3 |
| 17 1 −5 | 1.3794 | 67.89 | 4 | 235.8 | 0.2 | 43.9 | 1.0 |
| 20 2 3 | 1.3783 | 67.96 | 4 | 435.8 | 0.5 | 88.5 | 4.1 |
| 2 0 −6 | 1.3758 | 68.09 | 2 | 859.1 | 1.0 | 204.5 | 10.8 |
| 30 0 3 | 1.3742 | 68.18 | 2 | 297.6 | 0.1 | 106.8 | 3.0 |
| 4 0 −6 | 1.3724 | 68.29 | 2 | 348.6 | 0.2 | 70.7 | 1.3 |
| 34 0 −2 | 1.3706 | 68.39 | 2 | 361.6 | 0.2 | 70.8 | 1.3 |
| 33 1 1 | 1.3690 | 68.48 | 4 | 372.4 | 0.4 | 56.1 | 1.6 |
| 22 2 −3 | 1.3651 | 68.70 | 4 | 351.0 | 0.3 | 64.2 | 2.1 |
| 11 3 −1 | 1.3557 | 69.25 | 4 | 235.9 | 0.2 | 79.5 | 3.2 |
| 32 0 −3 | 1.3551 | 69.28 | 2 | 254.0 | 0.1 | 84.4 | 1.8 |
| 36 0 0 | 1.3531 | 69.40 | 2 | 318.3 | 0.1 | 75.3 | 1.4 |
| 11 3 1 | 1.3503 | 69.57 | 4 | 263.3 | 0.2 | 86.2 | 3.7 |
| 19 1 −5 | 1.3436 | 69.96 | 4 | 231.5 | 0.1 | 51.8 | 1.3 |

### Limits

Texture, absorption, anomalous scattering and diffuse scattering are left out.

DFT did not finish relaxing F1-4, so its peaks' angles, and their shifts in the learned potential's cell, are for a cell that isn't at DFT's minimum.

## Local structure and the atoms' vibrations of polymorph F1-4

The phonons here are calculated in the learned interatomic potential that was used for the structure search.

Total scattering and X-ray absorption fine structure see distances between atoms, blurred by vibration. Neighbours tend to move together, so the blur is less than their separate motions would give. For two atoms joined by the unit vector d, the mean square relative displacement is σ² = d·U₁·d + d·U₂·d − 2⟨(d·u₁)(d·u₂)⟩, where U is an atom's own mean square displacement and the last term is summed over all the phonons with their phases.

### Polymorph F1-4

The phonons are the learned potential's, from a supercell of 2120 atoms and a mesh of 16×8×2 wave vectors. Distances are those of its static structure, with no thermal expansion.

#### Near contacts

Each row is a set of contacts that symmetry makes equal, in the first shell of its two elements. Two elements are listed if their shortest distance is within 1.25 times the larger of their nearest-neighbour distances. A shell ends at the widest gap in their distances that begins within 1.35 times the shortest. σ² is in Å². The last column is the share of the two atoms' separate motion at 300 K that their moving together removes.

| Pair | Length (Å) | In the primitive cell | σ² at 20 K | σ² at 100 K | σ² at 200 K | σ² at 300 K | σ² at 450 K | σ² at 600 K | Correlation |
| --- | --- | --- | --- | --- | --- | --- | --- | --- | --- |
| Ga–Ga | 2.544 | 2 | 0.0026 | 0.0032 | 0.0048 | 0.0068 | 0.0099 | 0.0130 | 64% |
| Ga–Ga | 2.578 | 1 | 0.0026 | 0.0032 | 0.0050 | 0.0070 | 0.0102 | 0.0134 | 64% |
| Ga–Ga | 2.597 | 2 | 0.0026 | 0.0032 | 0.0049 | 0.0069 | 0.0100 | 0.0131 | 57% |
| Ga–Ga | 2.602 | 1 | 0.0027 | 0.0034 | 0.0052 | 0.0074 | 0.0108 | 0.0142 | 71% |
| Ga–Ga | 2.627 | 1 | 0.0029 | 0.0036 | 0.0057 | 0.0081 | 0.0118 | 0.0156 | 68% |
| Ga–Ga | 2.628 | 1 | 0.0028 | 0.0034 | 0.0054 | 0.0076 | 0.0111 | 0.0147 | 64% |
| Ga–Ga | 2.653 | 1 | 0.0031 | 0.0043 | 0.0070 | 0.0100 | 0.0146 | 0.0194 | 49% |
| Ga–Ga | 2.655 | 1 | 0.0031 | 0.0042 | 0.0068 | 0.0098 | 0.0143 | 0.0189 | 53% |
| Ga–Ga | 2.656 | 1 | 0.0031 | 0.0040 | 0.0065 | 0.0093 | 0.0136 | 0.0180 | 57% |
| Ga–Ga | 2.661 | 2 | 0.0032 | 0.0045 | 0.0074 | 0.0106 | 0.0156 | 0.0207 | 53% |
| Ga–Ga | 2.666 | 1 | 0.0032 | 0.0043 | 0.0071 | 0.0101 | 0.0149 | 0.0197 | 51% |
| Ga–Ga | 2.673 | 2 | 0.0032 | 0.0045 | 0.0074 | 0.0107 | 0.0157 | 0.0208 | 52% |
| Ga–Ga | 2.676 | 2 | 0.0033 | 0.0046 | 0.0076 | 0.0109 | 0.0160 | 0.0212 | 52% |
| Ga–Ga | 2.680 | 2 | 0.0033 | 0.0048 | 0.0080 | 0.0115 | 0.0169 | 0.0224 | 52% |
| Ga–Ga | 2.692 | 1 | 0.0032 | 0.0043 | 0.0070 | 0.0100 | 0.0146 | 0.0194 | 63% |
| Ga–Ga | 2.694 | 1 | 0.0033 | 0.0045 | 0.0075 | 0.0108 | 0.0159 | 0.0210 | 51% |
| Ga–Ga | 2.694 | 1 | 0.0032 | 0.0043 | 0.0070 | 0.0100 | 0.0146 | 0.0194 | 63% |
| Ga–Ga | 2.695 | 1 | 0.0033 | 0.0045 | 0.0075 | 0.0108 | 0.0158 | 0.0209 | 49% |
| Ga–Ga | 2.699 | 1 | 0.0034 | 0.0048 | 0.0080 | 0.0116 | 0.0171 | 0.0226 | 43% |
| Ga–Ga | 2.718 | 1 | 0.0035 | 0.0052 | 0.0088 | 0.0128 | 0.0188 | 0.0249 | 47% |
| Ga–Ga | 2.734 | 1 | 0.0033 | 0.0048 | 0.0081 | 0.0116 | 0.0171 | 0.0227 | 46% |
| Ga–Ga | 2.735 | 1 | 0.0033 | 0.0049 | 0.0082 | 0.0118 | 0.0174 | 0.0231 | 45% |
| Ga–Ga | 2.736 | 2 | 0.0037 | 0.0056 | 0.0096 | 0.0139 | 0.0205 | 0.0272 | 50% |
| Ga–Ga | 2.739 | 1 | 0.0039 | 0.0060 | 0.0105 | 0.0152 | 0.0225 | 0.0298 | 44% |
| Ga–Ga | 2.749 | 1 | 0.0035 | 0.0049 | 0.0082 | 0.0119 | 0.0175 | 0.0232 | 48% |
| Ga–Ga | 2.755 | 2 | 0.0037 | 0.0056 | 0.0096 | 0.0139 | 0.0205 | 0.0272 | 49% |
| Ga–Ga | 2.756 | 1 | 0.0036 | 0.0057 | 0.0097 | 0.0142 | 0.0209 | 0.0277 | 34% |
| Ga–Ga | 2.757 | 2 | 0.0037 | 0.0056 | 0.0096 | 0.0139 | 0.0205 | 0.0272 | 51% |
| Ga–Ga | 2.768 | 2 | 0.0039 | 0.0060 | 0.0104 | 0.0151 | 0.0223 | 0.0296 | 51% |
| Ga–Ga | 2.775 | 1 | 0.0040 | 0.0060 | 0.0105 | 0.0152 | 0.0225 | 0.0299 | 47% |
| Ga–Ga | 2.777 | 2 | 0.0038 | 0.0059 | 0.0101 | 0.0147 | 0.0218 | 0.0289 | 38% |
| Ga–Ga | 2.805 | 2 | 0.0041 | 0.0064 | 0.0112 | 0.0163 | 0.0242 | 0.0321 | 47% |
| Ga–Ga | 2.821 | 2 | 0.0044 | 0.0077 | 0.0137 | 0.0201 | 0.0299 | 0.0397 | 34% |
| Ga–Ga | 2.841 | 1 | 0.0031 | 0.0046 | 0.0076 | 0.0110 | 0.0162 | 0.0214 | 20% |
| Ga–Ga | 2.855 | 1 | 0.0033 | 0.0048 | 0.0080 | 0.0115 | 0.0169 | 0.0224 | 32% |
| Ga–Ga | 2.889 | 1 | 0.0045 | 0.0081 | 0.0146 | 0.0215 | 0.0319 | 0.0423 | 20% |
| Ga–Ga | 2.976 | 1 | 0.0041 | 0.0070 | 0.0125 | 0.0182 | 0.0270 | 0.0359 | 13% |
| Ga–Ga | 2.992 | 2 | 0.0040 | 0.0066 | 0.0116 | 0.0170 | 0.0251 | 0.0334 | 22% |
| Ga–Ga | 3.002 | 2 | 0.0045 | 0.0084 | 0.0151 | 0.0222 | 0.0330 | 0.0439 | 14% |
| Ga–Ga | 3.018 | 1 | 0.0052 | 0.0107 | 0.0197 | 0.0291 | 0.0433 | 0.0576 | 2% |
| Ga–Ga | 3.128 | 2 | 0.0040 | 0.0065 | 0.0115 | 0.0167 | 0.0248 | 0.0329 | 24% |
| Ga–Ga | 3.166 | 2 | 0.0039 | 0.0065 | 0.0115 | 0.0167 | 0.0247 | 0.0328 | 23% |
| Ga–Ga | 3.175 | 2 | 0.0041 | 0.0067 | 0.0118 | 0.0172 | 0.0255 | 0.0339 | 20% |
| Ga–Ga | 3.298 | 2 | 0.0054 | 0.0114 | 0.0211 | 0.0311 | 0.0464 | 0.0617 | 5% |
| Ba–Ga | 3.263 | 1 | 0.0026 | 0.0038 | 0.0064 | 0.0093 | 0.0137 | 0.0181 | 49% |
| Ba–Ga | 3.303 | 2 | 0.0029 | 0.0044 | 0.0076 | 0.0111 | 0.0164 | 0.0217 | 44% |
| Ba–Ga | 3.320 | 2 | 0.0029 | 0.0045 | 0.0077 | 0.0112 | 0.0166 | 0.0220 | 48% |
| Ba–Ga | 3.342 | 1 | 0.0028 | 0.0041 | 0.0071 | 0.0103 | 0.0152 | 0.0201 | 42% |
| Ba–Ga | 3.344 | 2 | 0.0030 | 0.0047 | 0.0082 | 0.0119 | 0.0177 | 0.0234 | 39% |
| Ba–Ga | 3.377 | 1 | 0.0026 | 0.0038 | 0.0064 | 0.0093 | 0.0136 | 0.0181 | 37% |
| Ba–Ga | 3.387 | 1 | 0.0030 | 0.0046 | 0.0080 | 0.0116 | 0.0171 | 0.0227 | 37% |
| Ba–Ga | 3.398 | 2 | 0.0031 | 0.0049 | 0.0085 | 0.0124 | 0.0184 | 0.0244 | 41% |
| Ba–Ga | 3.413 | 2 | 0.0033 | 0.0054 | 0.0095 | 0.0139 | 0.0206 | 0.0274 | 37% |
| Ba–Ga | 3.418 | 2 | 0.0033 | 0.0054 | 0.0097 | 0.0141 | 0.0210 | 0.0278 | 37% |
| Ba–Ga | 3.420 | 2 | 0.0033 | 0.0054 | 0.0095 | 0.0140 | 0.0207 | 0.0275 | 37% |
| Ba–Ga | 3.427 | 1 | 0.0031 | 0.0050 | 0.0089 | 0.0130 | 0.0192 | 0.0255 | 37% |
| Ba–Ga | 3.431 | 2 | 0.0034 | 0.0058 | 0.0104 | 0.0153 | 0.0227 | 0.0301 | 38% |
| Ba–Ga | 3.431 | 2 | 0.0030 | 0.0047 | 0.0082 | 0.0119 | 0.0177 | 0.0235 | 35% |
| Ba–Ga | 3.445 | 2 | 0.0031 | 0.0049 | 0.0086 | 0.0126 | 0.0186 | 0.0247 | 37% |
| Ba–Ga | 3.447 | 2 | 0.0032 | 0.0051 | 0.0090 | 0.0132 | 0.0195 | 0.0259 | 41% |
| Ba–Ga | 3.448 | 2 | 0.0032 | 0.0051 | 0.0091 | 0.0132 | 0.0196 | 0.0261 | 40% |
| Ba–Ga | 3.451 | 1 | 0.0035 | 0.0059 | 0.0106 | 0.0156 | 0.0232 | 0.0308 | 36% |
| Ba–Ga | 3.452 | 1 | 0.0034 | 0.0058 | 0.0103 | 0.0150 | 0.0223 | 0.0297 | 36% |
| Ba–Ga | 3.454 | 2 | 0.0034 | 0.0056 | 0.0100 | 0.0146 | 0.0217 | 0.0289 | 34% |
| Ba–Ga | 3.462 | 2 | 0.0031 | 0.0051 | 0.0090 | 0.0131 | 0.0194 | 0.0258 | 36% |
| Ba–Ga | 3.462 | 1 | 0.0036 | 0.0061 | 0.0109 | 0.0160 | 0.0238 | 0.0316 | 37% |
| Ba–Ga | 3.468 | 2 | 0.0032 | 0.0052 | 0.0091 | 0.0133 | 0.0198 | 0.0262 | 34% |
| Ba–Ga | 3.468 | 1 | 0.0035 | 0.0060 | 0.0108 | 0.0159 | 0.0236 | 0.0313 | 35% |
| Ba–Ga | 3.469 | 1 | 0.0032 | 0.0052 | 0.0092 | 0.0135 | 0.0200 | 0.0265 | 36% |
| Ba–Ga | 3.472 | 2 | 0.0034 | 0.0057 | 0.0102 | 0.0149 | 0.0221 | 0.0293 | 37% |
| Ba–Ga | 3.473 | 2 | 0.0034 | 0.0055 | 0.0098 | 0.0144 | 0.0213 | 0.0283 | 36% |
| Ba–Ga | 3.490 | 1 | 0.0033 | 0.0055 | 0.0097 | 0.0142 | 0.0210 | 0.0280 | 32% |
| Ba–Ga | 3.495 | 2 | 0.0032 | 0.0052 | 0.0092 | 0.0134 | 0.0199 | 0.0265 | 42% |
| Ba–Ga | 3.514 | 2 | 0.0034 | 0.0056 | 0.0099 | 0.0146 | 0.0216 | 0.0287 | 32% |
| Ba–Ga | 3.520 | 2 | 0.0035 | 0.0060 | 0.0108 | 0.0158 | 0.0235 | 0.0312 | 32% |
| Ba–Ga | 3.534 | 2 | 0.0035 | 0.0060 | 0.0107 | 0.0157 | 0.0233 | 0.0309 | 26% |
| Ba–Ga | 3.548 | 2 | 0.0036 | 0.0065 | 0.0118 | 0.0173 | 0.0257 | 0.0341 | 32% |
| Ba–Ga | 3.559 | 2 | 0.0036 | 0.0063 | 0.0114 | 0.0168 | 0.0250 | 0.0332 | 32% |
| Ba–Ga | 3.565 | 2 | 0.0035 | 0.0061 | 0.0110 | 0.0162 | 0.0240 | 0.0319 | 27% |
| Ba–Ga | 3.581 | 2 | 0.0036 | 0.0062 | 0.0111 | 0.0163 | 0.0242 | 0.0322 | 28% |
| Ba–Ga | 3.583 | 2 | 0.0036 | 0.0062 | 0.0112 | 0.0164 | 0.0244 | 0.0324 | 29% |
| Ba–Ga | 3.586 | 2 | 0.0037 | 0.0065 | 0.0118 | 0.0173 | 0.0257 | 0.0341 | 29% |
| Ba–Ga | 3.591 | 2 | 0.0035 | 0.0061 | 0.0110 | 0.0161 | 0.0239 | 0.0318 | 23% |
| Ba–Ga | 3.596 | 2 | 0.0038 | 0.0068 | 0.0125 | 0.0183 | 0.0273 | 0.0362 | 23% |
| Ba–Ga | 3.607 | 2 | 0.0038 | 0.0069 | 0.0125 | 0.0184 | 0.0273 | 0.0363 | 28% |
| Ba–Ga | 3.613 | 2 | 0.0037 | 0.0067 | 0.0121 | 0.0177 | 0.0264 | 0.0350 | 30% |
| Ba–Ga | 3.659 | 1 | 0.0034 | 0.0059 | 0.0105 | 0.0155 | 0.0230 | 0.0305 | 24% |
| Ba–Ga | 3.681 | 1 | 0.0039 | 0.0074 | 0.0135 | 0.0199 | 0.0297 | 0.0394 | 14% |
| Ta–Ga | 2.662 | 1 | 0.0018 | 0.0022 | 0.0033 | 0.0047 | 0.0068 | 0.0090 | 66% |
| Ta–Ga | 2.681 | 1 | 0.0017 | 0.0019 | 0.0029 | 0.0040 | 0.0058 | 0.0076 | 63% |
| Ta–Ga | 2.715 | 1 | 0.0018 | 0.0022 | 0.0033 | 0.0046 | 0.0067 | 0.0088 | 67% |
| Ta–Ga | 2.718 | 2 | 0.0018 | 0.0023 | 0.0036 | 0.0051 | 0.0074 | 0.0098 | 61% |
| Ta–Ga | 2.728 | 2 | 0.0018 | 0.0022 | 0.0033 | 0.0046 | 0.0067 | 0.0089 | 59% |
| Ta–Ga | 2.739 | 1 | 0.0019 | 0.0024 | 0.0037 | 0.0052 | 0.0076 | 0.0101 | 61% |
| Ta–Ga | 2.742 | 1 | 0.0020 | 0.0025 | 0.0039 | 0.0055 | 0.0080 | 0.0105 | 64% |
| Ta–Ga | 2.751 | 1 | 0.0020 | 0.0025 | 0.0040 | 0.0057 | 0.0083 | 0.0109 | 52% |
| Ta–Ga | 2.755 | 2 | 0.0019 | 0.0025 | 0.0039 | 0.0055 | 0.0080 | 0.0106 | 60% |
| Ta–Ga | 2.768 | 1 | 0.0021 | 0.0027 | 0.0043 | 0.0061 | 0.0090 | 0.0119 | 59% |
| Ta–Ga | 2.777 | 1 | 0.0020 | 0.0025 | 0.0040 | 0.0057 | 0.0084 | 0.0111 | 58% |
| Ta–Ga | 2.780 | 1 | 0.0022 | 0.0029 | 0.0047 | 0.0068 | 0.0100 | 0.0132 | 60% |
| Ta–Ga | 2.782 | 2 | 0.0022 | 0.0031 | 0.0052 | 0.0074 | 0.0109 | 0.0145 | 57% |
| Ta–Ga | 2.788 | 2 | 0.0020 | 0.0027 | 0.0043 | 0.0062 | 0.0090 | 0.0119 | 54% |
| Ta–Ga | 2.789 | 2 | 0.0019 | 0.0025 | 0.0039 | 0.0055 | 0.0080 | 0.0106 | 55% |
| Ta–Ga | 2.790 | 1 | 0.0022 | 0.0029 | 0.0047 | 0.0068 | 0.0099 | 0.0131 | 60% |
| Ta–Ga | 2.790 | 1 | 0.0020 | 0.0025 | 0.0039 | 0.0055 | 0.0080 | 0.0106 | 58% |
| Ta–Ga | 2.793 | 2 | 0.0019 | 0.0024 | 0.0038 | 0.0054 | 0.0078 | 0.0103 | 57% |
| Ta–Ga | 2.794 | 1 | 0.0022 | 0.0030 | 0.0050 | 0.0071 | 0.0105 | 0.0138 | 54% |
| Ta–Ga | 2.801 | 1 | 0.0020 | 0.0027 | 0.0044 | 0.0062 | 0.0091 | 0.0120 | 54% |
| Ta–Ga | 2.828 | 1 | 0.0023 | 0.0031 | 0.0051 | 0.0074 | 0.0108 | 0.0143 | 57% |
| Ta–Ga | 2.832 | 2 | 0.0020 | 0.0027 | 0.0044 | 0.0062 | 0.0091 | 0.0120 | 49% |
| Ta–Ga | 2.864 | 2 | 0.0023 | 0.0032 | 0.0054 | 0.0077 | 0.0114 | 0.0151 | 52% |
| Ta–Ga | 2.867 | 1 | 0.0025 | 0.0035 | 0.0059 | 0.0085 | 0.0125 | 0.0166 | 44% |
| Ta–Ga | 2.909 | 1 | 0.0026 | 0.0040 | 0.0069 | 0.0101 | 0.0149 | 0.0197 | 46% |
| Ta–Ga | 2.924 | 2 | 0.0023 | 0.0031 | 0.0051 | 0.0074 | 0.0109 | 0.0144 | 46% |
| Ta–Ga | 2.927 | 2 | 0.0026 | 0.0040 | 0.0068 | 0.0099 | 0.0146 | 0.0194 | 41% |
| Ta–Ga | 2.933 | 1 | 0.0027 | 0.0042 | 0.0073 | 0.0106 | 0.0157 | 0.0209 | 30% |
| Ta–Ga | 2.963 | 2 | 0.0024 | 0.0037 | 0.0064 | 0.0093 | 0.0137 | 0.0182 | 38% |
| Ta–Ga | 2.963 | 2 | 0.0024 | 0.0036 | 0.0061 | 0.0088 | 0.0130 | 0.0172 | 34% |
| Ta–Ga | 2.963 | 2 | 0.0023 | 0.0033 | 0.0055 | 0.0080 | 0.0118 | 0.0156 | 38% |
| Ta–Ga | 2.974 | 2 | 0.0025 | 0.0039 | 0.0067 | 0.0097 | 0.0143 | 0.0190 | 33% |
| Ta–Ga | 2.994 | 1 | 0.0029 | 0.0054 | 0.0097 | 0.0142 | 0.0211 | 0.0280 | 26% |
| Ta–Ga | 3.001 | 2 | 0.0025 | 0.0039 | 0.0067 | 0.0097 | 0.0143 | 0.0190 | 32% |
| Ta–Ga | 3.138 | 1 | 0.0029 | 0.0049 | 0.0086 | 0.0126 | 0.0187 | 0.0249 | 30% |
| Ta–Ta | 2.765 | 1 | 0.0014 | 0.0019 | 0.0032 | 0.0046 | 0.0067 | 0.0089 | 65% |
| Ta–Ta | 2.774 | 1 | 0.0012 | 0.0015 | 0.0024 | 0.0034 | 0.0050 | 0.0066 | 57% |
| Ta–Ta | 2.783 | 1 | 0.0012 | 0.0016 | 0.0026 | 0.0038 | 0.0055 | 0.0073 | 56% |
| Ta–Ta | 2.786 | 2 | 0.0012 | 0.0017 | 0.0028 | 0.0040 | 0.0058 | 0.0077 | 64% |
| Ta–Ta | 2.789 | 1 | 0.0014 | 0.0021 | 0.0035 | 0.0051 | 0.0075 | 0.0100 | 70% |
| Ta–Ta | 2.808 | 2 | 0.0012 | 0.0016 | 0.0026 | 0.0038 | 0.0056 | 0.0074 | 62% |
| Ta–Ta | 2.851 | 1 | 0.0014 | 0.0019 | 0.0032 | 0.0047 | 0.0069 | 0.0091 | 65% |
| Ta–Ta | 2.863 | 1 | 0.0012 | 0.0017 | 0.0028 | 0.0041 | 0.0060 | 0.0079 | 51% |
| Ta–Ta | 2.864 | 2 | 0.0013 | 0.0019 | 0.0033 | 0.0047 | 0.0069 | 0.0092 | 59% |
| Ta–Ta | 2.926 | 2 | 0.0015 | 0.0025 | 0.0044 | 0.0064 | 0.0095 | 0.0126 | 49% |
| Ta–Ta | 2.929 | 2 | 0.0014 | 0.0022 | 0.0038 | 0.0055 | 0.0082 | 0.0109 | 47% |
| Ta–Ta | 2.930 | 1 | 0.0015 | 0.0023 | 0.0041 | 0.0059 | 0.0087 | 0.0116 | 52% |
| Ta–Ta | 3.109 | 2 | 0.0019 | 0.0039 | 0.0071 | 0.0105 | 0.0156 | 0.0208 | 26% |
| Ta–Ta | 3.222 | 2 | 0.0016 | 0.0027 | 0.0048 | 0.0070 | 0.0104 | 0.0139 | 38% |
| Ta–Ta | 3.420 | 1 | 0.0018 | 0.0032 | 0.0057 | 0.0084 | 0.0124 | 0.0165 | 46% |
| Ta–Ta | 3.472 | 1 | 0.0017 | 0.0029 | 0.0052 | 0.0076 | 0.0112 | 0.0149 | 30% |
| Ta–Ta | 3.488 | 1 | 0.0017 | 0.0028 | 0.0050 | 0.0073 | 0.0108 | 0.0144 | 24% |
| Ta–Ta | 3.527 | 1 | 0.0017 | 0.0031 | 0.0056 | 0.0082 | 0.0121 | 0.0161 | 29% |

Where a shell is narrow, a measurement sees its thermal σ² and the static variance of its lengths added together. By kind, and split at any gap of over 0.2 Å, these are:

| Pair | Contacts in the primitive cell | Mean length (Å) | Static variance (Å²) | Thermal σ² at 20 K (Å²) | At 300 K | Range of lengths (Å) | Range of σ² at 300 K |
| --- | --- | --- | --- | --- | --- | --- | --- |
| Ga–Ga | 63 | 2.799 | 0.0346 | 0.0036 | 0.0139 | 2.544 to 3.298 | 0.0068 to 0.0311 |
| Ba–Ga | 75 | 3.480 | 0.0080 | 0.0033 | 0.0145 | 3.263 to 3.681 | 0.0093 to 0.0199 |
| Ta–Ga | 51 | 2.843 | 0.0107 | 0.0022 | 0.0073 | 2.662 to 3.138 | 0.0040 to 0.0142 |
| Ta–Ta | 25 | 2.998 | 0.0602 | 0.0015 | 0.0059 | 2.765 to 3.527 | 0.0034 to 0.0105 |

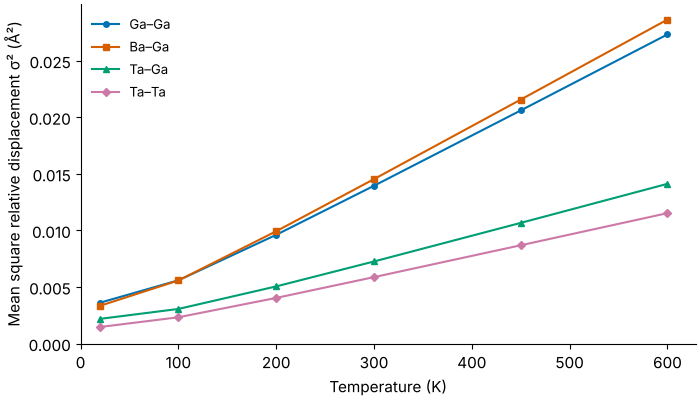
The mean σ² of each kind of near contact in F1-4. A stiff bond has a small value that rises slowly.

#### Pair distribution

Every pair within 13.5 Å adds a Gaussian of variance σ² at its distance. With ρᵢⱼ(r) the pairs of two elements per Å and per atom, each counted from both of its atoms, ρ the atoms per Å³ and w an element's weight, G(r) = Σ wᵢ·wⱼ·ρᵢⱼ(r)/(⟨w⟩²·r) − 4πr·ρ. Here ρ = 1/21.736. For X-rays w is taken as the atomic number, and for neutrons it is the natural element's scattering length in pymatgen's table. At 300 K, in 1/Å²:

| r (Å) | X-rays | neutrons |
| --- | --- | --- |
| 1.20 | −0.69 | −0.69 |
| 1.30 | −0.75 | −0.75 |
| 1.40 | −0.81 | −0.81 |
| 1.50 | −0.87 | −0.87 |
| 1.60 | −0.93 | −0.93 |
| 1.70 | −0.98 | −0.98 |
| 1.80 | −1.04 | −1.04 |
| 1.90 | −1.10 | −1.10 |
| 2.00 | −1.16 | −1.16 |
| 2.10 | −1.21 | −1.21 |
| 2.20 | −1.27 | −1.27 |
| 2.30 | −1.33 | −1.32 |
| 2.40 | −1.32 | −1.24 |
| 2.50 | −0.97 | −0.43 |
| 2.60 | 0.20 | 1.45 |
| 2.70 | 3.46 | 4.06 |
| 2.80 | 6.46 | 4.93 |
| 2.90 | 4.05 | 2.68 |
| 3.00 | 1.25 | 0.75 |
| 3.10 | −0.25 | −0.38 |
| 3.20 | −0.32 | −0.58 |
| 3.30 | 0.20 | −0.16 |
| 3.40 | 1.20 | 0.56 |
| 3.50 | 1.44 | 0.72 |
| 3.60 | 0.36 | 0.04 |
| 3.70 | −0.68 | −0.72 |
| 3.80 | −1.22 | −1.21 |
| 3.90 | −1.52 | −1.47 |
| 4.00 | −1.55 | −1.51 |
| 4.10 | −1.29 | −1.32 |
| 4.20 | −0.51 | −0.74 |
| 4.30 | 0.35 | −0.10 |
| 4.40 | −0.14 | −0.29 |
| 4.50 | −0.69 | −0.49 |
| 4.60 | −0.20 | −0.01 |
| 4.70 | 0.60 | 0.56 |
| 4.80 | 1.09 | 0.95 |
| 4.90 | 1.13 | 1.30 |
| 5.00 | 1.15 | 1.76 |
| 5.10 | 2.06 | 2.17 |
| 5.20 | 1.45 | 1.17 |
| 5.30 | −0.15 | −0.33 |
| 5.40 | −0.35 | −0.69 |
| 5.50 | 0.55 | −0.18 |
| 5.60 | 1.07 | 0.10 |
| 5.70 | 0.74 | −0.21 |
| 5.80 | 0.34 | −0.52 |
| 5.90 | −0.08 | −0.65 |
| 6.00 | −0.37 | −0.71 |
| 6.10 | −0.46 | −0.65 |
| 6.20 | −0.62 | −0.46 |
| 6.30 | −0.77 | −0.30 |
| 6.40 | −0.82 | −0.33 |
| 6.50 | −0.98 | −0.48 |
| 6.60 | −0.74 | −0.31 |
| 6.70 | 0.05 | 0.21 |
| 6.80 | 0.35 | 0.49 |
| 6.90 | 0.57 | 0.87 |
| 7.00 | 1.17 | 1.51 |
| 7.10 | 1.37 | 1.60 |
| 7.20 | 1.01 | 1.10 |
| 7.30 | 0.90 | 0.63 |
| 7.40 | 1.19 | 0.43 |
| 7.50 | 1.19 | 0.38 |
| 7.60 | 0.78 | 0.31 |
| 7.70 | 0.90 | 0.39 |
| 7.80 | 0.83 | 0.23 |
| 7.90 | −0.21 | −0.52 |
| 8.00 | −1.24 | −1.31 |

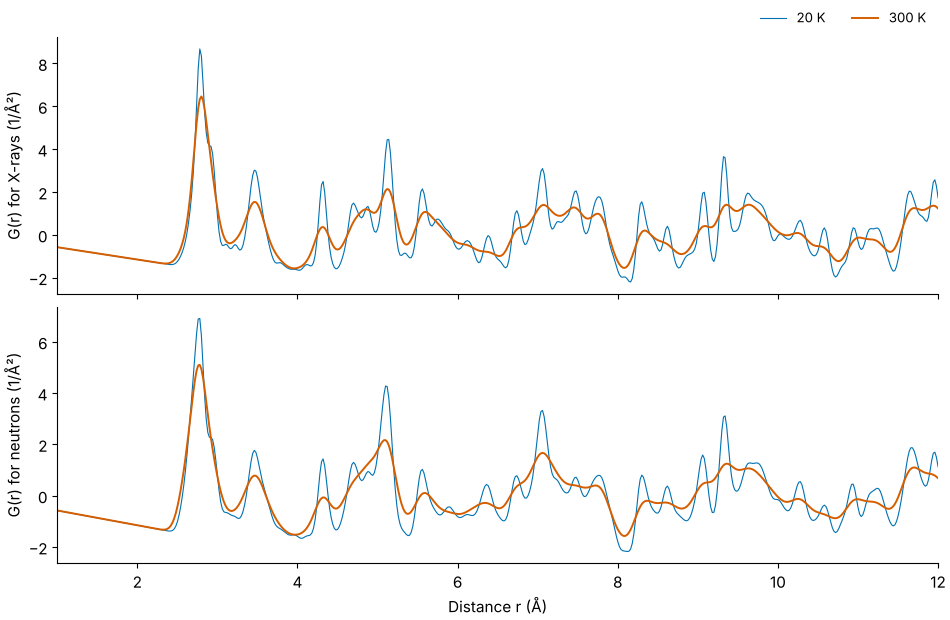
The reduced pair distribution function of F1-4 at 20 and 300 K, weighted for X-rays and for neutrons. The peaks' widths come from harmonic vibration alone, with no instrument's blur.

#### Kinetic energies and isotopes

An atom's kinetic energy K is half of its share of every mode's energy, and its mean force constant is its mass times its mean square angular frequency. K exceeds the classical 3kT/2 by an amount that, when hot, goes as the force constant over the mass, so among one element's sites the stiffest draws the heavy isotopes most. Modes too soft to count elsewhere are given their classical energy here. For a nominal isotope one unit heavier than the element's mean mass m, whether or not it has one, ln β = (K/kT − 3/2)/(m + 1), to first order in the mass. For the first site below at 300 K that is (40.133/25.852 − 1.5)/(69.72 + 1) = 0.74×10⁻³. Between two phases at equilibrium the difference of their 1000 ln β is the vibrational part of the fractionation, per thousand. In the heaviest elements the nucleus's size matters more.

| Element | Atoms | Nearest neighbour (Å) | K at 20 K (meV) | K at 300 K | K at 600 K | Force constant (N/m) | 1000 ln β at 300 K | At 600 K |
| --- | --- | --- | --- | --- | --- | --- | --- | --- |
| Ga | 1 | 2.735 | 11.920 | 40.133 | 78.239 | 76 | 0.74 | 0.19 |
| Ga | 1 | 2.627 | 11.116 | 40.012 | 78.178 | 69 | 0.68 | 0.17 |
| Ga | 1 | 2.680 | 11.356 | 39.995 | 78.168 | 68 | 0.67 | 0.17 |
| Ga | 1 | 2.749 | 10.613 | 39.829 | 78.084 | 59 | 0.57 | 0.14 |
| Ga | 1 | 2.597 | 15.057 | 40.904 | 78.630 | 119 | 1.16 | 0.29 |
| Ga | 1 | 2.544 | 12.223 | 40.234 | 78.290 | 81 | 0.80 | 0.20 |
| Ga | 1 | 2.544 | 13.667 | 40.615 | 78.484 | 103 | 1.00 | 0.25 |
| Ga | 1 | 2.736 | 11.579 | 40.123 | 78.234 | 75 | 0.74 | 0.19 |
| Ga | 1 | 2.602 | 10.879 | 39.978 | 78.160 | 67 | 0.66 | 0.17 |
| Ga | 1 | 2.628 | 15.837 | 41.098 | 78.729 | 130 | 1.27 | 0.32 |
| Ga | 1 | 2.578 | 11.363 | 40.025 | 78.184 | 70 | 0.68 | 0.17 |
| Ga | 1 | 2.627 | 11.004 | 39.987 | 78.165 | 67 | 0.66 | 0.17 |
| Ga | 1 | 2.597 | 11.847 | 40.095 | 78.219 | 73 | 0.72 | 0.18 |
| Ga | 1 | 2.578 | 12.435 | 40.280 | 78.314 | 84 | 0.82 | 0.21 |
| Ga | 1 | 2.681 | 15.840 | 41.104 | 78.732 | 131 | 1.27 | 0.32 |
| Ga | 1 | 2.655 | 11.133 | 39.983 | 78.163 | 67 | 0.66 | 0.17 |
| Ga | 1 | 2.742 | 13.549 | 40.454 | 78.401 | 94 | 0.92 | 0.23 |
| Ga | 1 | 2.692 | 10.767 | 39.899 | 78.120 | 62 | 0.61 | 0.15 |
| Ga | 1 | 2.653 | 11.360 | 40.011 | 78.177 | 69 | 0.67 | 0.17 |
| Ga | 1 | 2.602 | 11.208 | 40.047 | 78.196 | 71 | 0.69 | 0.17 |
| Ga | 1 | 2.662 | 12.643 | 40.343 | 78.346 | 88 | 0.86 | 0.22 |
| Ga | 1 | 2.666 | 11.345 | 40.016 | 78.179 | 69 | 0.68 | 0.17 |
| Ga | 1 | 2.692 | 10.715 | 39.885 | 78.113 | 62 | 0.61 | 0.15 |
| Ga | 1 | 2.653 | 11.335 | 40.012 | 78.177 | 69 | 0.67 | 0.17 |
| Ga | 1 | 2.661 | 11.355 | 40.003 | 78.173 | 68 | 0.67 | 0.17 |
| Ga | 1 | 2.628 | 15.252 | 40.983 | 78.671 | 124 | 1.21 | 0.30 |
| Ba | 1 | 3.344 | 9.307 | 39.573 | 77.955 | 87 | 0.22 | 0.06 |
| Ba | 1 | 3.418 | 7.597 | 39.305 | 77.820 | 58 | 0.15 | 0.04 |
| Ba | 1 | 3.263 | 8.963 | 39.536 | 77.936 | 83 | 0.21 | 0.05 |
| Ba | 1 | 3.413 | 7.593 | 39.302 | 77.819 | 57 | 0.15 | 0.04 |
| Ba | 1 | 3.431 | 7.968 | 39.373 | 77.854 | 65 | 0.17 | 0.04 |
| Ba | 1 | 3.303 | 8.714 | 39.476 | 77.906 | 76 | 0.20 | 0.05 |
| Ta | 1 | 2.755 | 10.029 | 39.788 | 78.065 | 146 | 0.21 | 0.05 |
| Ta | 1 | 2.739 | 13.094 | 40.410 | 78.379 | 237 | 0.35 | 0.09 |
| Ta | 1 | 2.681 | 12.606 | 40.342 | 78.345 | 227 | 0.33 | 0.08 |
| Ta | 1 | 2.718 | 11.221 | 40.021 | 78.182 | 180 | 0.26 | 0.07 |
| Ta | 1 | 2.777 | 12.474 | 40.244 | 78.295 | 212 | 0.31 | 0.08 |
| Ta | 1 | 2.662 | 10.869 | 39.921 | 78.131 | 165 | 0.24 | 0.06 |
| Ta | 1 | 2.774 | 12.234 | 40.210 | 78.278 | 208 | 0.30 | 0.08 |
| Ta | 1 | 2.728 | 12.079 | 40.196 | 78.271 | 206 | 0.30 | 0.08 |

### Limits

The motion is harmonic, so the peaks are symmetric. These values have no error bar of their own. The Ga–Ga shell has no clear end, as the next distance after 3.298 Å is 3.447 Å.

## Optical properties of Ba3Ta4Ga13 in polymorph F1-4

It is one ordered structure, in space group Cm.

#### Set-up

The cell has 40 atoms, and these vectors in Å, which fix the axes x, y and z and all fractional coordinates: a₁ = (0.0000, 4.3091, 0.0000); a₂ = (-0.3309, 0.0000, 8.2183); a₃ = (24.2431, -2.1545, 0.0000). The ground state is that of r²SCAN+rVV10 in VASP, at 600 eV on an 8×4×2 mesh, with 502 valence electrons.

```
       N       E                     dE             d eps       ncg     rms          rms(c)
DAV:   1    -0.868511682285E+03   -0.86851E+03   -0.71406E-04 22335   0.121E-01    0.132E-01
DAV:   2    -0.868511830201E+03   -0.14792E-03   -0.11784E-03 21060   0.210E-01    0.125E-01
DAV:   3    -0.868511708884E+03    0.12132E-03   -0.15630E-03 19305   0.246E-01    0.112E-01
DAV:   4    -0.868511778167E+03   -0.69282E-04   -0.80574E-04 18420   0.180E-01    0.102E-01
DAV:   5    -0.868511725366E+03    0.52801E-04   -0.12216E-03 18780   0.225E-01    0.973E-02
DAV:   6    -0.868511720445E+03    0.49209E-05   -0.99259E-05 16725   0.756E-02
   1 F= -.86851172E+03 E0= -.86847061E+03  d E =-.822134E-01
```

Its density was then held while many empty bands were found on other meshes. ε₂ is the sum of the squared dipoles of all the vertical transitions at each energy, broadened by Gaussians of 0.2 eV, and ε₁ follows from it by the Kramers–Kronig relation. This treats electrons and holes as independent, so it has no excitons, no local fields and no transitions that need a phonon. These are the optical run's main settings.

```
ENCUT = 600
NBANDS = 494
ISMEAR = 0
SIGMA = 0.2
METAGGA = R2SCAN
LUSE_VDW = True
BPARAM = 11.95
CPARAM = 0.0093
ICHARG = 11
LOPTICS = True
OMEGAMAX = 120
NEDOS = 12001
CSHIFT = 0.01
```

#### Convergence

Bands cross the Fermi level, so there is no gap, and the free electrons screen light with a plasma energy ωp, which their velocities at the Fermi level set. The run has no spin. Magnetic order or a larger cell, which it doesn't allow, could open a gap. A run is complete up to its top band's lowest level, measured from the Fermi level, and VASP rounds the number of bands up to suit its processors.

On the 2×2×2 mesh VASP gives this tensor of ωp², in eV²:

```
 plasma frequency squared (from intraband transitions)
       0.000      -0.000      -0.000
      -0.000       0.000       0.000
      -0.000       0.000       0.000
```

On the 3×2×2 mesh VASP gives this tensor of ωp², in eV²:

```
 plasma frequency squared (from intraband transitions)
       0.114      -0.000       0.021
      -0.000       1.977       0.000
       0.021       0.000       0.079
```

On the 4×2×2 mesh VASP gives this tensor of ωp², in eV²:

```
 plasma frequency squared (from intraband transitions)
       0.356      -0.000       0.173
      -0.000      11.307       0.000
       0.173       0.000       0.569
```

| Mesh | Distinct points | Bands | Complete to (eV) | ωp² along x (eV²) | Along y | Along z |
| --- | --- | --- | --- | --- | --- | --- |
| 2×2×2 | 6 | 500 | 15.57 | 0.00 | 0.00 | 0.00 |
| 3×2×2 | 8 | 510 | 16.35 | 0.11 | 1.98 | 0.08 |
| 4×2×2 | 10 | 540 | 18.05 | 0.36 | 11.31 | 0.57 |

A metal's sums are rough, so the meshes are averaged. Symmetry cancels the velocity at every point of the 2×2×2 mesh, so its ωp² is left out of the mean, and it takes the others'. The free electrons add −ωp² / (ω (ω + iγ)) to the tensor, with an assumed damping γ of 0.1 eV. VASP's mean ωp² is 2.400 eV², whose root is 1.55 eV. That is rough, and its filling is smeared by 0.2 eV. The calculation of the carriers, which interpolates the bands to a far denser mesh, gave principal plasma energies of 0.708, 1.560 and 2.709 eV. Those are used from here on, along their own axes: 0.708 eV along (1.00, 0.00, 0.00), 1.560 eV along (0.00, 0.00, 1.00) and 2.709 eV along (0.00, 1.00, 0.00).

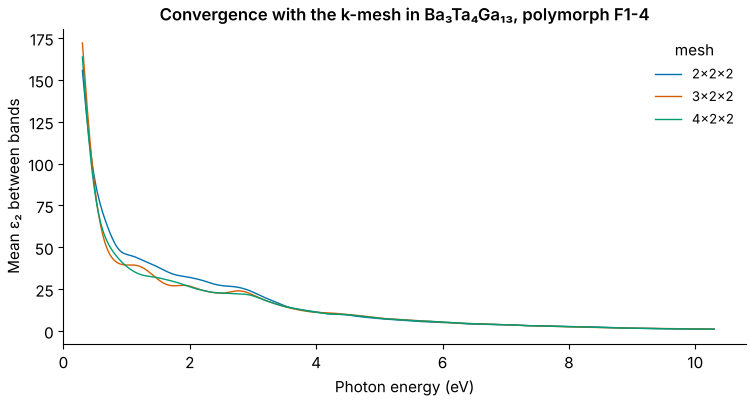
The mean ε₂ of transitions between bands on each k-mesh, as calculated, with no shift and no further smoothing.

#### The spectrum

 These are rows of VASP's imaginary part, every 0.1 eV and then every 0.5, on the 4×2×2 mesh, which has only the transitions between bands.

```
  frequency dependent IMAGINARY DIELECTRIC FUNCTION (independent particle, no local field effects) density-density
     E(ev)      X         Y         Z
    0.100000   59.676013  188.137058  213.106639
    0.200000   84.839216  238.483952  275.754684
    0.300000   78.497372  193.305405  219.229742
    0.400000   63.603092  139.244534  143.361163
    0.500000   53.324103   99.571503   93.415811
    0.600000   47.790167   72.193700   69.340476
    0.700000   43.088789   56.822534   58.730827
    0.800000   37.495032   50.939047   51.662324
    0.900000   32.194697   48.960897   45.326552
    1.000000   28.228030   46.551352   41.047740
    1.100000   25.577509   43.091587   39.080016
    1.200000   24.544883   39.853218   37.757434
    1.300000   25.290125   37.729253   36.008907
    1.400000   26.580551   36.486068   34.316067
    1.500000   26.911492   35.148766   33.396211
    1.600000   26.279741   33.374992   33.229607
    1.700000   25.538304   31.527211   33.031167
    1.800000   25.231786   29.987165   31.798214
    1.900000   25.329984   28.850311   29.177148
    2.000000   25.460119   27.595695   26.255744
    2.100000   25.324426   26.010004   24.474221
    2.200000   24.597173   24.657909   23.760874
    2.300000   23.351303   24.021603   23.135133
    2.400000   22.325269   24.073148   22.465164
    2.500000   21.771782   24.246764   22.210781
    2.600000   21.261135   24.207839   22.181918
    2.700000   20.770539   24.045827   22.127857
    2.800000   20.676134   23.453360   22.351047
    2.900000   20.968810   22.064638   22.577409
    3.000000   21.169539   20.007783   21.889094
    3.100000   20.749744   17.938721   20.265288
    3.200000   19.581978   16.589809   18.474435
    3.300000   18.092246   15.869169   16.785731
    3.400000   16.789493   15.056977   15.262350
    3.500000   15.868667   13.813281   14.286206
    3.600000   15.175008   12.438138   13.926410
    3.700000   14.395605   11.358859   13.661215
    3.800000   13.499230   10.760338   13.039917
    3.900000   12.702496   10.549765   12.140271
    4.000000   12.029314   10.415869   11.240825
    4.100000   11.434988   10.128864   10.502415
    4.200000   11.040163    9.821799   10.039351
    4.300000   10.826511    9.679957    9.901787
    4.400000   10.558094    9.550143    9.931305
    4.500000   10.165791    9.239849    9.837925
    4.600000    9.824969    8.793924    9.462408
    4.700000    9.647519    8.268869    8.888316
    4.800000    9.514338    7.683589    8.295331
    4.900000    9.226077    7.184607    7.763338
    5.000000    8.776872    6.909991    7.288748
    5.100000    8.326814    6.788692    6.901774
    5.200000    7.917309    6.688587    6.633641
    5.300000    7.482352    6.576685    6.405600
    5.400000    7.042131    6.476849    6.117252
    5.500000    6.695185    6.434105    5.805385
    5.600000    6.502810    6.439401    5.539498
    5.700000    6.405630    6.367909    5.302856
    5.800000    6.310720    6.132852    5.078069
    5.900000    6.218546    5.803424    4.905893
    6.000000    6.111850    5.469024    4.801412
    6.100000    5.907291    5.136255    4.706053
    6.200000    5.591542    4.806868    4.573971
    6.300000    5.234275    4.539536    4.418906
    6.400000    4.914420    4.377348    4.268186
    6.500000    4.682124    4.267709    4.146296
    6.600000    4.533950    4.135617    4.068733
    6.700000    4.416190    3.982217    4.019462
    6.800000    4.289460    3.837910    3.975278
    6.900000    4.177110    3.692711    3.934073
    7.000000    4.085955    3.525115    3.869428
    7.100000    3.939504    3.336857    3.725615
    7.200000    3.689231    3.164385    3.513347
    7.300000    3.415154    3.079635    3.321478
    7.400000    3.212060    3.113740    3.198290
    7.500000    3.077075    3.186244    3.097622
    7.600000    2.965182    3.173908    2.967609
    7.700000    2.853207    3.055973    2.822560
    7.800000    2.740285    2.932379    2.705697
    7.900000    2.640292    2.867367    2.634108
    8.000000    2.558853    2.813332    2.583556
    8.100000    2.480767    2.722420    2.516980
    8.200000    2.396045    2.618393    2.432521
    8.300000    2.305234    2.533614    2.347608
    8.400000    2.207278    2.453958    2.255838
    8.500000    2.107269    2.344173    2.142151
    8.600000    2.015109    2.200126    2.011384
    8.700000    1.929488    2.052342    1.891558
    8.800000    1.846139    1.925334    1.806855
    8.900000    1.771044    1.818086    1.752438
    9.000000    1.707593    1.717139    1.702945
    9.100000    1.650142    1.617093    1.638326
    9.200000    1.598880    1.524359    1.569140
    9.300000    1.559604    1.444049    1.515483
    9.400000    1.528305    1.376319    1.469658
    9.500000    1.499232    1.323505    1.419511
    9.600000    1.472105    1.290505    1.374125
    9.700000    1.435103    1.278780    1.338093
    9.800000    1.376946    1.282473    1.301156
    9.900000    1.311597    1.285840    1.256745
   10.000000    1.257260    1.272585    1.205768
   10.100000    1.211424    1.241377    1.153881
   10.200000    1.167094    1.200881    1.106404
   10.300000    1.129782    1.157881    1.065714
   10.500000    1.076409    1.073517    1.000706
   11.000000    0.883483    0.943121    0.840150
   11.500000    0.746369    0.847737    0.769253
   12.000000    0.637519    0.702534    0.679803
   12.500000    0.543934    0.612007    0.563429
   13.000000    0.481137    0.542390    0.552261
   13.500000    0.556357    0.691099    0.554155
   14.000000    0.703425    0.766460    0.615680
   14.500000    0.750577    0.739354    0.702451
   15.000000    0.771210    0.697227    0.789024
   15.500000    0.733686    0.848690    0.800007
```

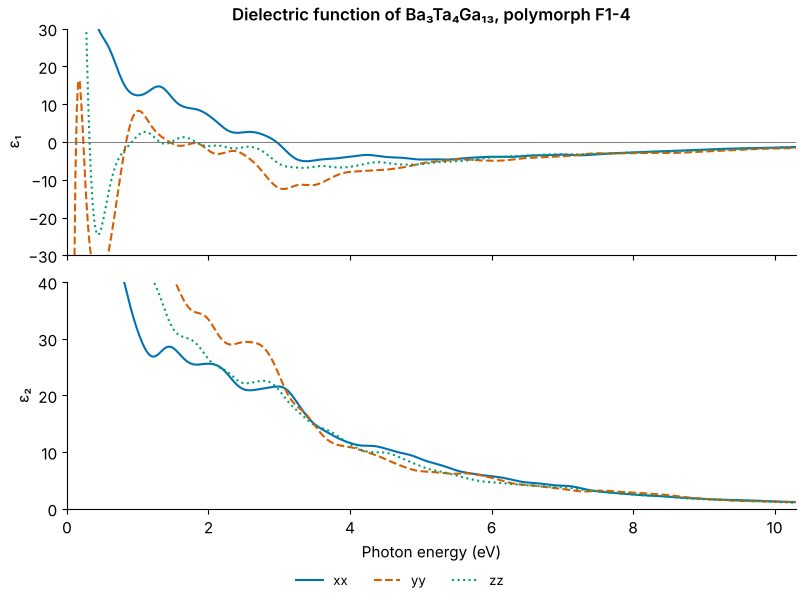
The real (top) and imaginary (bottom) diagonal parts of the dielectric tensor from independent transitions in r²SCAN+rVV10, with the free electrons' term. It is drawn from 0.1 eV, with the scales cut.

The table gives the tensor that results, in the axes above, each value as a mean over 0.02 eV. The complex index is n + ik = √ε, the absorption coefficient is α = 4πk/λ, and the reflectance face on is |(√ε − 1)/(√ε + 1)|². In the table n, k and α are those of the mean of the tensor's diagonal, and R is the mean over its three principal polarisations.

| Energy (eV) | ε₁ xx | ε₁ yy | ε₁ zz | ε₂ xx | ε₂ yy | ε₂ zz | n | k | α (1/µm) | R (%) |
| --- | --- | --- | --- | --- | --- | --- | --- | --- | --- | --- |
| 0.2 | 78.88 | 11.24 | 104.74 | 86.06 | 324.94 | 282.63 | 12.351 | 9.360 | 18.97 | 79.8 |
| 0.3 | 47.73 | -22.66 | 10.88 | 77.07 | 230.24 | 218.38 | 9.686 | 9.046 | 27.51 | 78.4 |
| 0.4 | 32.78 | -35.56 | -22.70 | 61.92 | 161.43 | 146.10 | 7.581 | 8.122 | 32.93 | 76.5 |
| 0.5 | 27.95 | -35.37 | -21.65 | 52.04 | 114.44 | 97.92 | 6.284 | 7.013 | 35.54 | 74.2 |
| 0.6 | 24.69 | -27.86 | -12.32 | 47.75 | 81.46 | 73.12 | 5.589 | 6.033 | 36.69 | 71.6 |
| 0.7 | 20.00 | -15.93 | -5.68 | 44.77 | 60.58 | 61.07 | 5.241 | 5.292 | 37.55 | 68.9 |
| 0.8 | 15.48 | -3.74 | -2.48 | 40.43 | 50.44 | 53.57 | 5.066 | 4.752 | 38.53 | 65.9 |
| 0.9 | 13.02 | 4.97 | -0.35 | 35.49 | 48.21 | 47.74 | 5.004 | 4.378 | 39.93 | 63.6 |
| 1.0 | 12.35 | 8.21 | 1.67 | 31.37 | 49.67 | 43.83 | 4.984 | 4.175 | 42.32 | 62.3 |
| 1.1 | 12.79 | 6.90 | 2.67 | 28.35 | 50.62 | 41.92 | 4.921 | 4.094 | 45.65 | 61.5 |
| 1.2 | 14.01 | 4.05 | 1.83 | 26.90 | 49.18 | 40.52 | 4.799 | 4.050 | 49.25 | 61.1 |
| 1.3 | 14.71 | 1.95 | 0.16 | 27.37 | 46.38 | 37.98 | 4.651 | 4.004 | 52.75 | 61.0 |
| 1.4 | 13.60 | 0.58 | -0.48 | 28.46 | 43.63 | 34.51 | 4.494 | 3.953 | 56.10 | 60.8 |
| 1.5 | 11.41 | -0.53 | 0.27 | 28.38 | 40.88 | 31.77 | 4.336 | 3.884 | 59.05 | 60.1 |
| 1.6 | 9.76 | -1.03 | 1.14 | 27.18 | 38.07 | 30.54 | 4.207 | 3.795 | 61.54 | 59.4 |
| 1.7 | 9.07 | -0.73 | 1.11 | 25.99 | 35.84 | 30.10 | 4.120 | 3.718 | 64.07 | 58.8 |
| 1.8 | 8.76 | -0.32 | 0.24 | 25.46 | 34.75 | 29.44 | 4.057 | 3.683 | 67.19 | 58.5 |
| 1.9 | 8.17 | -0.83 | -0.74 | 25.49 | 34.38 | 28.08 | 3.975 | 3.688 | 71.02 | 58.5 |
| 2.0 | 7.06 | -2.22 | -1.08 | 25.59 | 33.39 | 26.43 | 3.857 | 3.691 | 74.82 | 58.5 |
| 2.1 | 5.58 | -3.13 | -0.95 | 25.40 | 31.46 | 25.31 | 3.735 | 3.667 | 78.05 | 58.3 |
| 2.2 | 3.98 | -2.99 | -1.10 | 24.65 | 29.73 | 24.68 | 3.627 | 3.633 | 81.00 | 58.0 |
| 2.3 | 2.80 | -2.47 | -1.58 | 23.30 | 29.00 | 23.85 | 3.533 | 3.592 | 83.73 | 57.7 |
| 2.4 | 2.42 | -2.48 | -1.68 | 21.90 | 29.16 | 22.77 | 3.467 | 3.549 | 86.34 | 57.2 |
| 2.5 | 2.57 | -3.36 | -1.36 | 21.08 | 29.43 | 22.16 | 3.429 | 3.532 | 89.50 | 56.9 |
| 2.6 | 2.66 | -4.73 | -1.29 | 20.90 | 29.40 | 22.22 | 3.397 | 3.558 | 93.76 | 57.2 |
| 2.7 | 2.37 | -6.51 | -1.82 | 21.07 | 29.11 | 22.47 | 3.340 | 3.626 | 99.21 | 57.8 |
| 2.8 | 1.71 | -8.74 | -2.91 | 21.28 | 28.18 | 22.56 | 3.234 | 3.711 | 105.33 | 58.9 |
| 2.9 | 0.77 | -10.88 | -4.41 | 21.48 | 26.25 | 22.10 | 3.077 | 3.782 | 111.17 | 60.0 |
| 3.0 | -0.61 | -12.23 | -5.78 | 21.57 | 23.51 | 20.88 | 2.884 | 3.811 | 115.89 | 61.0 |
| 3.1 | -2.44 | -12.36 | -6.51 | 21.07 | 20.71 | 19.29 | 2.688 | 3.785 | 118.94 | 61.6 |
| 3.2 | -4.06 | -11.72 | -6.72 | 19.68 | 18.74 | 17.91 | 2.522 | 3.723 | 120.75 | 61.7 |
| 3.3 | -4.93 | -11.33 | -6.83 | 17.86 | 17.58 | 16.77 | 2.381 | 3.655 | 122.26 | 61.6 |
| 3.4 | -5.09 | -11.43 | -6.80 | 16.19 | 16.38 | 15.65 | 2.245 | 3.580 | 123.36 | 61.4 |
| 3.5 | -4.88 | -11.39 | -6.54 | 14.92 | 14.76 | 14.77 | 2.127 | 3.482 | 123.53 | 61.1 |
| 3.6 | -4.63 | -10.79 | -6.36 | 14.06 | 13.15 | 14.25 | 2.044 | 3.381 | 123.38 | 60.6 |
| 3.7 | -4.50 | -9.84 | -6.50 | 13.35 | 12.01 | 13.78 | 1.979 | 3.296 | 123.61 | 60.1 |
| 3.8 | -4.35 | -8.92 | -6.73 | 12.65 | 11.37 | 13.05 | 1.920 | 3.218 | 123.93 | 59.5 |
| 3.9 | -4.12 | -8.25 | -6.76 | 12.07 | 11.08 | 12.18 | 1.873 | 3.144 | 124.28 | 58.8 |
| 4.0 | -3.90 | -7.92 | -6.57 | 11.61 | 10.88 | 11.38 | 1.833 | 3.080 | 124.89 | 58.2 |
| 4.1 | -3.65 | -7.79 | -6.26 | 11.26 | 10.56 | 10.70 | 1.795 | 3.020 | 125.51 | 57.7 |
| 4.2 | -3.45 | -7.65 | -5.86 | 11.12 | 10.14 | 10.22 | 1.770 | 2.965 | 126.20 | 57.1 |
| 4.3 | -3.48 | -7.52 | -5.50 | 11.10 | 9.73 | 9.99 | 1.754 | 2.929 | 127.64 | 56.8 |
| 4.4 | -3.73 | -7.45 | -5.35 | 10.95 | 9.28 | 9.96 | 1.727 | 2.914 | 129.93 | 56.9 |
| 4.5 | -3.96 | -7.34 | -5.49 | 10.61 | 8.75 | 9.89 | 1.680 | 2.902 | 132.35 | 57.2 |
| 4.6 | -4.08 | -7.14 | -5.77 | 10.23 | 8.20 | 9.59 | 1.622 | 2.880 | 134.27 | 57.6 |
| 4.7 | -4.15 | -6.88 | -5.96 | 9.92 | 7.70 | 9.08 | 1.563 | 2.847 | 135.64 | 57.8 |
| 4.8 | -4.31 | -6.55 | -6.01 | 9.66 | 7.22 | 8.54 | 1.508 | 2.809 | 136.68 | 57.9 |
| 4.9 | -4.53 | -6.13 | -5.97 | 9.28 | 6.84 | 8.02 | 1.454 | 2.767 | 137.43 | 57.9 |
| 5.0 | -4.65 | -5.71 | -5.87 | 8.79 | 6.62 | 7.50 | 1.406 | 2.717 | 137.71 | 57.6 |
| 5.1 | -4.63 | -5.39 | -5.66 | 8.34 | 6.53 | 7.04 | 1.370 | 2.666 | 137.78 | 57.2 |
| 5.2 | -4.61 | -5.18 | -5.43 | 8.00 | 6.44 | 6.73 | 1.345 | 2.623 | 138.26 | 56.8 |
| 5.3 | -4.65 | -5.01 | -5.29 | 7.63 | 6.32 | 6.50 | 1.315 | 2.592 | 139.21 | 56.6 |
| 5.4 | -4.65 | -4.82 | -5.24 | 7.20 | 6.20 | 6.21 | 1.278 | 2.557 | 139.94 | 56.5 |
| 5.5 | -4.52 | -4.65 | -5.14 | 6.77 | 6.18 | 5.86 | 1.247 | 2.515 | 140.17 | 56.2 |
| 5.6 | -4.33 | -4.59 | -4.98 | 6.46 | 6.23 | 5.53 | 1.226 | 2.478 | 140.62 | 55.9 |
| 5.7 | -4.19 | -4.71 | -4.79 | 6.25 | 6.21 | 5.23 | 1.203 | 2.451 | 141.62 | 55.8 |
| 5.8 | -4.08 | -4.85 | -4.56 | 6.04 | 6.02 | 4.97 | 1.171 | 2.423 | 142.46 | 55.9 |
| 5.9 | -3.98 | -4.93 | -4.31 | 5.87 | 5.75 | 4.78 | 1.143 | 2.390 | 142.94 | 55.7 |
| 6.0 | -3.92 | -4.96 | -4.10 | 5.74 | 5.47 | 4.67 | 1.120 | 2.362 | 143.67 | 55.6 |
| 6.1 | -3.93 | -4.95 | -3.97 | 5.58 | 5.13 | 4.59 | 1.091 | 2.340 | 144.65 | 55.7 |
| 6.2 | -3.96 | -4.85 | -3.88 | 5.36 | 4.77 | 4.47 | 1.054 | 2.311 | 145.21 | 55.9 |
| 6.3 | -3.94 | -4.64 | -3.77 | 5.09 | 4.47 | 4.34 | 1.020 | 2.271 | 145.00 | 55.9 |
| 6.4 | -3.83 | -4.41 | -3.65 | 4.82 | 4.29 | 4.23 | 0.998 | 2.227 | 144.44 | 55.4 |
| 6.5 | -3.67 | -4.25 | -3.55 | 4.64 | 4.19 | 4.13 | 0.987 | 2.190 | 144.26 | 54.9 |
| 6.6 | -3.57 | -4.16 | -3.46 | 4.54 | 4.08 | 4.04 | 0.976 | 2.164 | 144.73 | 54.5 |
| 6.7 | -3.54 | -4.08 | -3.38 | 4.42 | 3.94 | 3.96 | 0.959 | 2.141 | 145.42 | 54.5 |
| 6.8 | -3.49 | -3.98 | -3.30 | 4.26 | 3.78 | 3.89 | 0.939 | 2.115 | 145.80 | 54.4 |
| 6.9 | -3.40 | -3.88 | -3.25 | 4.13 | 3.64 | 3.84 | 0.925 | 2.090 | 146.14 | 54.2 |
| 7.0 | -3.35 | -3.79 | -3.25 | 4.07 | 3.49 | 3.80 | 0.913 | 2.073 | 147.08 | 54.2 |
| 7.1 | -3.42 | -3.67 | -3.30 | 4.00 | 3.31 | 3.69 | 0.889 | 2.062 | 148.40 | 54.7 |
| 7.2 | -3.51 | -3.50 | -3.31 | 3.80 | 3.14 | 3.51 | 0.853 | 2.041 | 148.97 | 55.2 |
| 7.3 | -3.52 | -3.26 | -3.25 | 3.51 | 3.05 | 3.34 | 0.823 | 2.005 | 148.34 | 55.2 |
| 7.4 | -3.41 | -3.06 | -3.17 | 3.24 | 3.09 | 3.22 | 0.809 | 1.967 | 147.53 | 54.7 |
| 7.5 | -3.25 | -2.99 | -3.13 | 3.05 | 3.17 | 3.13 | 0.803 | 1.942 | 147.61 | 54.3 |
| 7.6 | -3.11 | -3.03 | -3.12 | 2.93 | 3.19 | 2.99 | 0.788 | 1.925 | 148.31 | 54.4 |
| 7.7 | -3.00 | -3.06 | -3.06 | 2.83 | 3.10 | 2.83 | 0.766 | 1.905 | 148.69 | 54.6 |
| 7.8 | -2.93 | -3.03 | -2.97 | 2.73 | 2.99 | 2.69 | 0.746 | 1.879 | 148.54 | 54.7 |
| 7.9 | -2.85 | -2.98 | -2.87 | 2.62 | 2.92 | 2.59 | 0.731 | 1.853 | 148.40 | 54.6 |
| 8.0 | -2.76 | -2.97 | -2.79 | 2.51 | 2.86 | 2.50 | 0.716 | 1.831 | 148.45 | 54.6 |
| 8.1 | -2.67 | -2.95 | -2.71 | 2.42 | 2.76 | 2.40 | 0.699 | 1.807 | 148.36 | 54.6 |
| 8.2 | -2.58 | -2.92 | -2.62 | 2.34 | 2.67 | 2.33 | 0.686 | 1.783 | 148.15 | 54.4 |
| 8.3 | -2.51 | -2.89 | -2.56 | 2.28 | 2.60 | 2.28 | 0.676 | 1.764 | 148.37 | 54.3 |
| 8.4 | -2.46 | -2.89 | -2.54 | 2.21 | 2.51 | 2.23 | 0.661 | 1.751 | 149.09 | 54.6 |
| 8.5 | -2.41 | -2.90 | -2.52 | 2.11 | 2.40 | 2.13 | 0.637 | 1.737 | 149.64 | 55.2 |
| 8.6 | -2.34 | -2.89 | -2.48 | 2.02 | 2.24 | 2.00 | 0.609 | 1.714 | 149.42 | 55.9 |
| 8.7 | -2.26 | -2.83 | -2.39 | 1.94 | 2.08 | 1.88 | 0.584 | 1.684 | 148.47 | 56.2 |
| 8.8 | -2.19 | -2.74 | -2.29 | 1.87 | 1.94 | 1.80 | 0.566 | 1.651 | 147.24 | 56.2 |
| 8.9 | -2.12 | -2.63 | -2.20 | 1.79 | 1.83 | 1.75 | 0.553 | 1.619 | 146.09 | 56.0 |
| 9.0 | -2.05 | -2.53 | -2.13 | 1.72 | 1.74 | 1.71 | 0.541 | 1.591 | 145.13 | 55.8 |
| 9.1 | -1.96 | -2.45 | -2.09 | 1.65 | 1.67 | 1.64 | 0.530 | 1.564 | 144.22 | 55.6 |
| 9.2 | -1.88 | -2.37 | -2.02 | 1.61 | 1.59 | 1.57 | 0.518 | 1.535 | 143.16 | 55.4 |
| 9.3 | -1.81 | -2.28 | -1.94 | 1.58 | 1.51 | 1.52 | 0.510 | 1.507 | 142.04 | 55.1 |
| 9.4 | -1.75 | -2.18 | -1.88 | 1.55 | 1.44 | 1.48 | 0.503 | 1.480 | 141.02 | 54.7 |
| 9.5 | -1.70 | -2.08 | -1.82 | 1.51 | 1.38 | 1.43 | 0.496 | 1.454 | 140.02 | 54.4 |
| 9.6 | -1.66 | -1.98 | -1.76 | 1.48 | 1.35 | 1.39 | 0.492 | 1.430 | 139.13 | 53.9 |
| 9.7 | -1.63 | -1.90 | -1.71 | 1.45 | 1.33 | 1.35 | 0.488 | 1.409 | 138.51 | 53.5 |
| 9.8 | -1.60 | -1.83 | -1.67 | 1.39 | 1.31 | 1.31 | 0.481 | 1.389 | 137.97 | 53.3 |
| 9.9 | -1.55 | -1.77 | -1.63 | 1.33 | 1.29 | 1.26 | 0.473 | 1.369 | 137.33 | 53.2 |
| 10.0 | -1.50 | -1.72 | -1.59 | 1.28 | 1.27 | 1.21 | 0.465 | 1.349 | 136.70 | 53.0 |
| 10.1 | -1.45 | -1.69 | -1.54 | 1.24 | 1.25 | 1.16 | 0.456 | 1.329 | 136.04 | 53.0 |
| 10.2 | -1.39 | -1.65 | -1.49 | 1.19 | 1.21 | 1.10 | 0.446 | 1.307 | 135.15 | 53.0 |
| 10.5 | -1.26 | -1.52 | -1.29 | 1.11 | 1.06 | 0.98 | 0.423 | 1.238 | 131.79 | 52.4 |
| 11.0 | -1.06 | -1.17 | -1.01 | 0.89 | 0.92 | 0.84 | 0.397 | 1.113 | 124.13 | 50.3 |
| 11.5 | -0.84 | -1.00 | -0.80 | 0.72 | 0.80 | 0.79 | 0.380 | 1.012 | 117.94 | 48.0 |
| 12.0 | -0.60 | -0.80 | -0.63 | 0.63 | 0.68 | 0.67 | 0.365 | 0.899 | 109.34 | 45.2 |
| 12.5 | -0.37 | -0.53 | -0.44 | 0.54 | 0.60 | 0.56 | 0.370 | 0.763 | 96.71 | 39.7 |
| 13.0 | -0.12 | -0.25 | -0.22 | 0.46 | 0.56 | 0.54 | 0.424 | 0.613 | 80.83 | 29.3 |
| 13.5 | 0.13 | -0.02 | -0.01 | 0.54 | 0.76 | 0.53 | 0.567 | 0.537 | 73.42 | 17.5 |
| 14.0 | 0.27 | -0.07 | 0.14 | 0.72 | 0.81 | 0.60 | 0.643 | 0.551 | 78.14 | 14.5 |
| 14.5 | 0.19 | -0.09 | 0.30 | 0.77 | 0.75 | 0.68 | 0.664 | 0.553 | 81.27 | 14.1 |
| 15.0 | 0.29 | 0.10 | 0.28 | 0.80 | 0.72 | 0.82 | 0.718 | 0.543 | 82.53 | 11.8 |
| 15.5 | 0.24 | 0.17 | 0.29 | 0.73 | 0.81 | 0.79 | 0.723 | 0.539 | 84.63 | 11.3 |

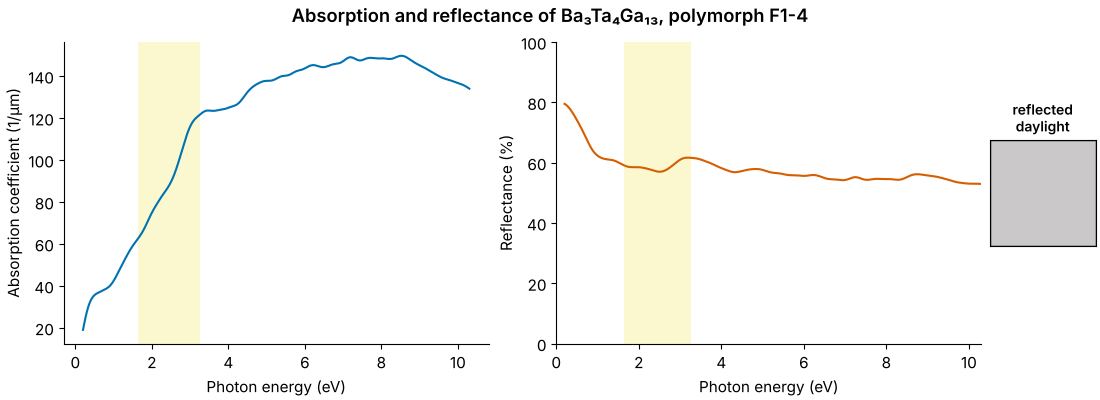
The absorption coefficient of the mean permittivity (left), and the reflectance face on as a mean over polarisations, smoothed by 0.05 eV (middle). Yellow marks the visible range. The square is the colour of reflected daylight.

Reflected daylight has the CIELAB coordinates L* 81, a* 1, b* 0, which is light grey.

#### Energy loss and films

A fast electron loses energy in proportion to −Im(1/ε), which peaks at a plasmon, where ε₁ passes through zero. A peak at which ε₁ stays far from zero comes from transitions between bands, and the main plasmon can lie above the range shown. Local fields, which are left out, move such peaks.

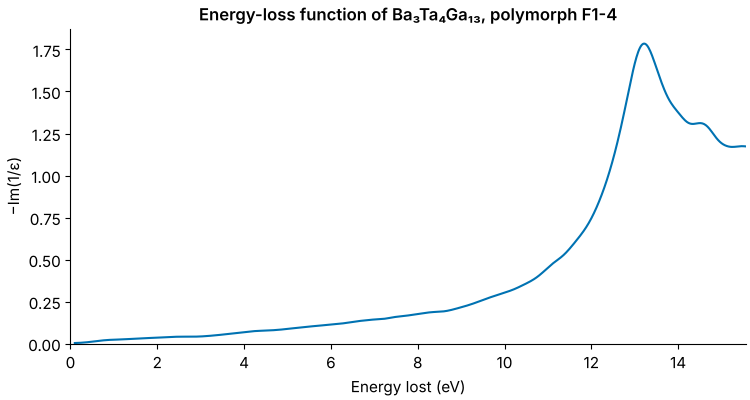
The loss function of the mean permittivity, as fast electrons would see it at small angles, smoothed by 0.1 eV.

| Peak (eV) | −Im(1/ε) | ε₁ there | ε₂ there |
| --- | --- | --- | --- |
| 13.22 | 1.78 | -0.08 | 0.54 |

A free-standing film of thickness d passes the share |(1 − r²) e^(iδ) / (1 − r² e^(2iδ))|² of the light, with r = (√ε − 1)/(√ε + 1) and δ = 2π √ε d/λ. The table gives it in %, for the mean permittivity.

| Wavelength (nm) | 5 nm | 20 nm | 50 nm |
| --- | --- | --- | --- |
| 193 | 48.7 | 6.3 | 0.1 |
| 248 | 41.4 | 5.2 | 0.1 |
| 355 | 34.0 | 4.3 | 0.1 |
| 405 | 29.2 | 3.7 | 0.1 |
| 486 | 31.4 | 5.3 | 0.4 |
| 589 | 33.4 | 6.2 | 0.7 |
| 656 | 34.5 | 6.8 | 0.9 |
| 1064 | 39.9 | 9.1 | 2.0 |
| 1550 | 45.2 | 11.5 | 2.8 |
| 2500 | 40.9 | 9.3 | 2.1 |

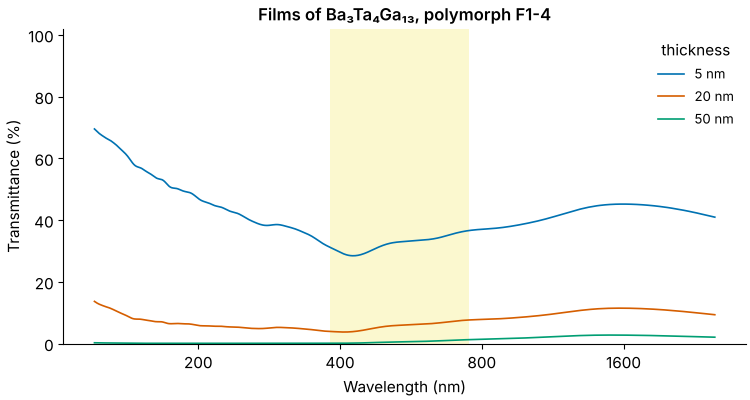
The transmittance of free-standing films of fine grains. Yellow marks the visible range.

#### Error bars

Each value was found again on each mesh alone. Its error bar is their standard deviation. The meshes are close to each other, and all have the same count along a₂ and a₃, so that covers only part of the sampling's error, and not the smearing, the functional or the assumed damping. Every mesh has the carriers' plasma energies, whose own error is left out.

|  | Value | 2×2×2 | 3×2×2 | 4×2×2 | ± |
| --- | --- | --- | --- | --- | --- |
| Plasma edge along y, where ε₁ first rises through zero (eV) | 0.13 | 0.13 | 0.11 | 0.16 | 0.02 |
| Reflectance at 193 nm (%) | 55.3 | 57.0 | 54.3 | 54.6 | 1.5 |
| Reflectance at 450 nm (%) | 58.4 | 60.6 | 57.5 | 56.9 | 2.0 |
| Reflectance at 589 nm (%) | 58.3 | 60.1 | 57.1 | 57.5 | 1.6 |
| Reflectance at 1550 nm (%) | 65.9 | 66.9 | 65.0 | 66.0 | 1.0 |

#### Limits

n, k, α, the loss function and the films use the plain mean of ε, which is rough wherever ε₁ has unlike signs along the axes.



Further known sources of error: the limited number of empty bands.

## Fermi surface and conduction of Ba3Ta4Ga13 (F1-4)

The bands are VASP's, in r²SCAN, with a Hubbard U where the polymorph has one.

The values are those of state F1-4, which stands for the polymorph.

The cell, in Å, is the one relaxed in r²SCAN+rVV10, with 40 atoms. Tensors are in its Cartesian frame.

```
    0.0000     4.3091     0.0000
   -0.3309     0.0000     8.2183
   24.2431    -2.1545     0.0000
```

The density was found in r²SCAN without spin polarisation or U, in VASP, with plane waves to 500 eV on a 7×4×2 mesh. The density didn't settle in the first tries, of 100 and 54 steps, which the time below includes. The energy was then minimised directly in 75 steps, and the iterations shown are a restart from those orbitals. The levels were then calculated on a 16×8×4 mesh, at 260 distinct points, and BoltzTraP2's Fourier series carried them to a 125×63×21 one. All that took 13611 s on 60 CPUs (AMD EPYC). These are the levels of the 8 bands that come nearest to the Fermi level, in eV from VASP's value of it, at the 120 points where one is nearest.

| k | Band 247 | Band 248 | Band 249 | Band 250 | Band 251 | Band 252 | Band 253 | Band 254 |
| --- | --- | --- | --- | --- | --- | --- | --- | --- |
| (−0.062, 0.5, 0.25) | −0.365 | −0.157 | 0.000 | 0.184 | 0.455 | 0.539 | 0.687 | 0.785 |
| (−0.375, −0.125, 0.25) | −0.680 | −0.617 | −0.470 | −0.440 | −0.190 | −0.113 | 0.000 | 0.095 |
| (−0.125, −0.125, 0.25) | −0.129 | −0.099 | 0.000 | 0.117 | 0.270 | 0.452 | 0.602 | 0.671 |
| (0.188, 0, 0) | −0.242 | −0.158 | −0.122 | −0.001 | 0.033 | 0.234 | 0.471 | 0.610 |
| (−0.188, 0.375, 0) | −0.407 | −0.251 | −0.169 | −0.050 | −0.001 | 0.138 | 0.342 | 0.517 |
| (−0.188, 0, 0.25) | −0.241 | −0.161 | −0.123 | −0.001 | 0.029 | 0.235 | 0.467 | 0.619 |
| (0.062, −0.375, 0.25) | −0.340 | −0.054 | −0.001 | 0.254 | 0.406 | 0.548 | 0.679 | 0.760 |
| (0.125, −0.125, 0.25) | −0.144 | −0.115 | 0.001 | 0.120 | 0.267 | 0.453 | 0.594 | 0.672 |
| (0.438, 0, 0.5) | −0.712 | −0.647 | −0.518 | −0.474 | −0.302 | −0.204 | 0.001 | 0.194 |
| (−0.25, 0.25, 0.5) | −0.473 | −0.434 | −0.315 | −0.224 | −0.058 | 0.001 | 0.116 | 0.272 |
| (0.188, 0.5, 0.5) | −0.364 | −0.276 | −0.240 | −0.136 | 0.001 | 0.202 | 0.432 | 0.481 |
| (−0.438, 0.375, 0) | −0.779 | −0.737 | −0.689 | −0.608 | −0.575 | −0.380 | −0.226 | −0.002 |
| (0.25, 0.25, 0.25) | −0.473 | −0.434 | −0.315 | −0.225 | −0.058 | 0.002 | 0.116 | 0.273 |
| (0.438, −0.375, 0.25) | −0.822 | −0.745 | −0.693 | −0.612 | −0.572 | −0.379 | −0.222 | −0.002 |
| (0.25, −0.125, 0.25) | −0.415 | −0.376 | −0.213 | −0.129 | −0.002 | 0.050 | 0.211 | 0.320 |
| (0.25, 0.125, 0.5) | −0.415 | −0.376 | −0.213 | −0.129 | −0.002 | 0.051 | 0.211 | 0.321 |
| (0.438, 0.375, 0.5) | −0.780 | −0.744 | −0.692 | −0.609 | −0.573 | −0.381 | −0.225 | −0.002 |
| (0.438, 0, 0) | −0.704 | −0.642 | −0.517 | −0.484 | −0.308 | −0.189 | −0.003 | 0.191 |
| (0.25, 0, 0.25) | −0.380 | −0.338 | −0.167 | −0.070 | −0.003 | 0.033 | 0.239 | 0.431 |
| (0.25, 0.125, 0.25) | −0.411 | −0.361 | −0.239 | −0.110 | 0.003 | 0.056 | 0.165 | 0.351 |
| (0, 0.25, 0.25) | −0.253 | 0.003 | 0.112 | 0.212 | 0.447 | 0.523 | 0.538 | 0.635 |
| (0.438, 0.375, 0.25) | −0.835 | −0.742 | −0.693 | −0.613 | −0.574 | −0.377 | −0.223 | −0.003 |
| (0.25, 0, 0.5) | −0.380 | −0.338 | −0.167 | −0.070 | −0.003 | 0.033 | 0.239 | 0.432 |
| (0.125, 0.125, 0.5) | −0.163 | −0.118 | −0.003 | 0.126 | 0.266 | 0.456 | 0.582 | 0.670 |
| (−0.25, 0.125, 0.5) | −0.411 | −0.361 | −0.238 | −0.110 | 0.003 | 0.055 | 0.165 | 0.350 |
| (−0.375, 0.125, 0.5) | −0.668 | −0.578 | −0.492 | −0.427 | −0.220 | −0.164 | −0.004 | 0.182 |
| (0.375, 0.125, 0) | −0.666 | −0.593 | −0.478 | −0.428 | −0.204 | −0.161 | 0.005 | 0.149 |
| (0.062, 0.25, 0.25) | −0.233 | 0.005 | 0.185 | 0.262 | 0.357 | 0.499 | 0.594 | 0.701 |
| (−0.438, 0.375, 0.25) | −0.807 | −0.713 | −0.670 | −0.617 | −0.586 | −0.375 | −0.227 | −0.005 |
| (−0.438, −0.375, 0.25) | −0.799 | −0.717 | −0.672 | −0.615 | −0.584 | −0.376 | −0.227 | −0.005 |
| (−0.438, 0.375, 0.5) | −0.832 | −0.718 | −0.693 | −0.614 | −0.583 | −0.374 | −0.223 | −0.005 |
| (0.438, 0.375, 0) | −0.827 | −0.711 | −0.689 | −0.616 | −0.585 | −0.373 | −0.224 | −0.006 |
| (−0.312, 0.375, 0.5) | −0.708 | −0.579 | −0.487 | −0.436 | −0.330 | −0.189 | −0.123 | 0.006 |
| (0, 0.125, 0) | −0.089 | −0.007 | 0.093 | 0.225 | 0.350 | 0.449 | 0.553 | 0.583 |
| (−0.188, 0.375, 0.25) | −0.393 | −0.242 | −0.183 | −0.058 | −0.007 | 0.127 | 0.344 | 0.507 |
| (−0.438, 0.5, 0.25) | −0.791 | −0.714 | −0.695 | −0.665 | −0.584 | −0.447 | −0.246 | 0.007 |
| (0.25, 0, 0) | −0.389 | −0.345 | −0.151 | −0.062 | −0.008 | 0.022 | 0.266 | 0.395 |
| (0.438, 0.5, 0) | −0.802 | −0.729 | −0.686 | −0.658 | −0.591 | −0.448 | −0.247 | 0.008 |
| (0.312, 0, 0.25) | −0.511 | −0.481 | −0.229 | −0.191 | −0.155 | −0.008 | 0.119 | 0.278 |
| (0.438, 0, 0.25) | −0.723 | −0.657 | −0.524 | −0.453 | −0.279 | −0.245 | 0.008 | 0.201 |
| (0.188, 0.375, 0.25) | −0.359 | −0.250 | −0.200 | −0.079 | 0.008 | 0.148 | 0.326 | 0.502 |
| (−0.125, 0.125, 0.5) | −0.162 | −0.115 | −0.008 | 0.130 | 0.265 | 0.456 | 0.574 | 0.661 |
| (0.125, 0, 0) | −0.121 | −0.009 | 0.051 | 0.131 | 0.156 | 0.487 | 0.579 | 0.666 |
| (−0.438, 0, 0.25) | −0.690 | −0.631 | −0.529 | −0.492 | −0.315 | −0.163 | −0.009 | 0.184 |
| (−0.25, 0, 0.25) | −0.389 | −0.345 | −0.150 | −0.062 | −0.009 | 0.022 | 0.266 | 0.395 |
| (0.312, 0.375, 0.25) | −0.706 | −0.589 | −0.491 | −0.433 | −0.334 | −0.191 | −0.118 | 0.009 |
| (0.312, −0.375, 0.25) | −0.702 | −0.598 | −0.508 | −0.430 | −0.328 | −0.187 | −0.110 | −0.009 |
| (0.312, 0, 0.5) | −0.512 | −0.486 | −0.224 | −0.189 | −0.158 | −0.009 | 0.123 | 0.283 |
| (0.438, 0.5, 0.5) | −0.807 | −0.738 | −0.683 | −0.653 | −0.595 | −0.449 | −0.248 | 0.009 |
| (0.062, 0.125, 0) | −0.078 | −0.010 | 0.163 | 0.335 | 0.419 | 0.477 | 0.540 | 0.579 |
| (0, 0.25, 0) | −0.253 | −0.010 | 0.134 | 0.312 | 0.368 | 0.538 | 0.567 | 0.592 |
| (0.188, 0.375, 0) | −0.403 | −0.243 | −0.177 | −0.049 | −0.010 | 0.125 | 0.349 | 0.510 |
| (0, 0, 0.25) | −0.112 | −0.069 | −0.010 | 0.077 | 0.205 | 0.314 | 0.468 | 0.549 |
| (0.188, 0.5, 0.25) | −0.364 | −0.282 | −0.236 | −0.144 | 0.010 | 0.212 | 0.422 | 0.478 |
| (0.438, 0.5, 0.25) | −0.815 | −0.770 | −0.680 | −0.639 | −0.606 | −0.450 | −0.250 | 0.010 |
| (−0.125, 0.125, 0) | −0.128 | −0.074 | −0.011 | 0.119 | 0.270 | 0.451 | 0.603 | 0.661 |
| (−0.062, 0.125, 0) | −0.070 | −0.011 | 0.161 | 0.338 | 0.419 | 0.487 | 0.537 | 0.562 |
| (0.125, 0.125, 0.25) | −0.152 | −0.105 | −0.011 | 0.132 | 0.267 | 0.456 | 0.574 | 0.653 |
| (0.25, 0.125, 0) | −0.404 | −0.370 | −0.230 | −0.110 | −0.013 | 0.068 | 0.193 | 0.372 |
| (0.375, 0.125, 0.25) | −0.673 | −0.573 | −0.504 | −0.426 | −0.224 | −0.160 | −0.013 | 0.194 |
| (−0.375, 0.125, 0.25) | −0.670 | −0.610 | −0.470 | −0.434 | −0.190 | −0.141 | 0.013 | 0.111 |
| (−0.25, 0.125, 0.25) | −0.404 | −0.370 | −0.229 | −0.110 | −0.013 | 0.067 | 0.192 | 0.370 |
| (−0.188, −0.375, 0.25) | −0.401 | −0.253 | −0.170 | −0.061 | 0.013 | 0.147 | 0.337 | 0.517 |
| (−0.062, −0.375, 0.25) | −0.347 | −0.055 | 0.013 | 0.262 | 0.407 | 0.552 | 0.680 | 0.753 |
| (−0.125, 0.125, 0.25) | −0.142 | −0.086 | −0.014 | 0.130 | 0.268 | 0.453 | 0.583 | 0.650 |
| (0.125, 0.375, 0.25) | −0.256 | −0.127 | −0.014 | 0.088 | 0.281 | 0.420 | 0.616 | 0.690 |
| (−0.25, 0.125, 0) | −0.408 | −0.378 | −0.207 | −0.130 | −0.015 | 0.064 | 0.258 | 0.306 |
| (−0.25, 0.5, 0.25) | −0.519 | −0.467 | −0.314 | −0.237 | −0.153 | −0.090 | −0.015 | 0.109 |
| (−0.25, −0.125, 0.25) | −0.409 | −0.378 | −0.207 | −0.130 | −0.015 | 0.065 | 0.258 | 0.307 |
| (0.25, 0.5, 0) | −0.519 | −0.467 | −0.314 | −0.237 | −0.152 | −0.089 | −0.016 | 0.108 |
| (−0.25, 0.25, 0.25) | −0.470 | −0.425 | −0.325 | −0.226 | −0.077 | 0.016 | 0.187 | 0.258 |
| (−0.125, 0.375, 0.25) | −0.281 | −0.112 | −0.016 | 0.100 | 0.293 | 0.412 | 0.615 | 0.692 |
| (0.062, 0.5, 0.25) | −0.367 | −0.150 | −0.016 | 0.182 | 0.446 | 0.543 | 0.689 | 0.796 |
| (0.062, 0.375, 0.5) | −0.303 | −0.076 | 0.016 | 0.218 | 0.392 | 0.537 | 0.646 | 0.753 |
| (−0.188, 0.375, 0.5) | −0.351 | −0.254 | −0.202 | −0.084 | 0.016 | 0.150 | 0.320 | 0.503 |
| (0.125, 0.125, 0) | −0.134 | −0.069 | −0.017 | 0.124 | 0.270 | 0.452 | 0.596 | 0.654 |
| (0.25, 0.25, 0) | −0.470 | −0.424 | −0.325 | −0.227 | −0.077 | 0.017 | 0.187 | 0.259 |
| (0.188, 0, 0.25) | −0.241 | −0.184 | −0.118 | −0.017 | 0.023 | 0.241 | 0.460 | 0.638 |
| (0, 0.125, 0.25) | −0.151 | 0.019 | 0.106 | 0.189 | 0.390 | 0.483 | 0.551 | 0.583 |
| (−0.062, 0.25, 0.25) | −0.241 | 0.019 | 0.199 | 0.265 | 0.353 | 0.492 | 0.594 | 0.706 |
| (0.5, 0.375, 0) | −0.848 | −0.745 | −0.703 | −0.635 | −0.594 | −0.329 | −0.240 | 0.020 |
| (0.5, 0.375, 0.25) | −0.847 | −0.752 | −0.695 | −0.639 | −0.593 | −0.329 | −0.240 | 0.020 |
| (0, 0.5, 0.25) | −0.227 | −0.177 | 0.020 | 0.210 | 0.371 | 0.527 | 0.593 | 0.739 |
| (0.5, −0.375, 0.25) | −0.847 | −0.751 | −0.694 | −0.639 | −0.593 | −0.329 | −0.240 | 0.020 |
| (−0.062, −0.25, 0.25) | −0.229 | −0.020 | 0.156 | 0.317 | 0.388 | 0.552 | 0.586 | 0.651 |
| (0.5, 0.375, 0.5) | −0.848 | −0.745 | −0.702 | −0.635 | −0.594 | −0.329 | −0.240 | 0.020 |
| (−0.25, 0.375, 0.5) | −0.528 | −0.451 | −0.369 | −0.245 | −0.166 | −0.076 | 0.020 | 0.258 |
| (0.25, 0.375, 0.25) | −0.528 | −0.451 | −0.369 | −0.245 | −0.166 | −0.074 | 0.021 | 0.258 |
| (0, 0, 0) | −0.090 | −0.072 | 0.022 | 0.095 | 0.147 | 0.292 | 0.494 | 0.566 |
| (−0.062, 0.25, 0) | −0.250 | 0.022 | 0.194 | 0.307 | 0.373 | 0.506 | 0.598 | 0.690 |
| (−0.125, 0.375, 0.5) | −0.252 | −0.138 | −0.022 | 0.097 | 0.290 | 0.416 | 0.606 | 0.685 |
| (0.125, 0.375, 0) | −0.311 | −0.106 | −0.023 | 0.126 | 0.322 | 0.398 | 0.600 | 0.693 |
| (0.375, −0.125, 0.25) | −0.683 | −0.584 | −0.504 | −0.431 | −0.213 | −0.147 | −0.023 | 0.185 |
| (0.188, 0, 0.5) | −0.242 | −0.193 | −0.114 | −0.024 | 0.023 | 0.242 | 0.460 | 0.636 |
| (0.312, 0.375, 0.5) | −0.703 | −0.592 | −0.512 | −0.432 | −0.321 | −0.185 | −0.105 | −0.023 |
| (−0.062, 0, 0.25) | −0.024 | 0.091 | 0.135 | 0.229 | 0.337 | 0.370 | 0.434 | 0.466 |
| (0.062, 0, 0) | 0.025 | 0.081 | 0.107 | 0.224 | 0.339 | 0.371 | 0.444 | 0.479 |
| (0.312, 0, 0) | −0.517 | −0.500 | −0.207 | −0.182 | −0.165 | −0.025 | 0.156 | 0.288 |
| (0.375, 0.25, 0.25) | −0.725 | −0.675 | −0.592 | −0.494 | −0.344 | −0.190 | −0.108 | −0.025 |
| (0, 0.375, 0.5) | −0.251 | −0.093 | 0.025 | 0.199 | 0.332 | 0.527 | 0.615 | 0.652 |
| (0.312, 0.375, 0) | −0.698 | −0.553 | −0.486 | −0.445 | −0.307 | −0.179 | −0.128 | −0.026 |
| (0.25, −0.25, 0.25) | −0.497 | −0.452 | −0.321 | −0.233 | −0.053 | 0.026 | 0.123 | 0.283 |
| (0.375, −0.25, 0.25) | −0.725 | −0.682 | −0.595 | −0.498 | −0.320 | −0.206 | −0.104 | −0.026 |
| (−0.125, 0, 0.25) | −0.129 | −0.027 | 0.059 | 0.141 | 0.149 | 0.485 | 0.575 | 0.659 |
| (0.25, 0.25, 0.5) | −0.497 | −0.451 | −0.321 | −0.233 | −0.053 | 0.027 | 0.123 | 0.284 |
| (0, 0, 0.5) | −0.131 | −0.066 | −0.028 | 0.058 | 0.258 | 0.322 | 0.453 | 0.541 |
| (0.062, 0.25, 0) | −0.252 | 0.029 | 0.208 | 0.291 | 0.367 | 0.496 | 0.600 | 0.703 |
| (−0.125, 0.375, 0) | −0.328 | −0.111 | −0.029 | 0.151 | 0.341 | 0.394 | 0.576 | 0.693 |
| (0.125, 0.375, 0.5) | −0.273 | −0.140 | −0.029 | 0.122 | 0.314 | 0.408 | 0.592 | 0.684 |
| (−0.375, 0.125, 0) | −0.692 | −0.613 | −0.479 | −0.442 | −0.192 | −0.101 | −0.030 | 0.120 |
| (−0.062, 0.125, 0.25) | −0.125 | 0.030 | 0.154 | 0.323 | 0.413 | 0.453 | 0.554 | 0.619 |
| (−0.312, 0, 0.25) | −0.520 | −0.502 | −0.204 | −0.178 | −0.167 | −0.031 | 0.171 | 0.280 |
| (0, 0.125, 0.5) | −0.148 | 0.031 | 0.147 | 0.204 | 0.370 | 0.464 | 0.543 | 0.570 |
| (0.125, −0.375, 0.25) | −0.303 | −0.133 | −0.032 | 0.147 | 0.333 | 0.403 | 0.573 | 0.689 |
| (−0.125, −0.375, 0.25) | −0.325 | −0.122 | −0.032 | 0.160 | 0.339 | 0.405 | 0.563 | 0.692 |
| (0.375, 0.125, 0.5) | −0.693 | −0.600 | −0.493 | −0.437 | −0.200 | −0.123 | −0.033 | 0.155 |
| (−0.062, −0.125, 0.25) | −0.096 | 0.034 | 0.141 | 0.338 | 0.427 | 0.480 | 0.507 | 0.577 |
| (−0.062, 0.375, 0.5) | −0.292 | −0.081 | 0.034 | 0.208 | 0.384 | 0.532 | 0.629 | 0.765 |
| (0, 0.5, 0.5) | −0.227 | −0.142 | −0.034 | 0.190 | 0.351 | 0.527 | 0.671 | 0.706 |
| (0.125, 0.5, 0.5) | −0.305 | −0.255 | −0.034 | 0.047 | 0.296 | 0.531 | 0.636 | 0.726 |

For the density VASP printed:

```
       N       E                     dE             d eps       ncg     rms          rms(c)
DAV:   1    -0.885673231372E+03   -0.88567E+03   -0.44707E-04 16845   0.857E-02    0.793E-02
DAV:   2    -0.885674081107E+03   -0.84974E-03   -0.59334E-03 14460   0.448E-01    0.119E-01
DAV:   3    -0.885673144705E+03    0.93640E-03   -0.42272E-03 13785   0.368E-01    0.754E-02
DAV:   4    -0.885673198242E+03   -0.53536E-04   -0.59704E-05 12300   0.411E-02    0.735E-02
DAV:   5    -0.885673236213E+03   -0.37972E-04   -0.24267E-04 11715   0.989E-02    0.701E-02
DAV:   6    -0.885673228110E+03    0.81033E-05   -0.35066E-04 11700   0.123E-01    0.459E-02
DAV:   7    -0.885673265496E+03   -0.37387E-04   -0.65032E-05 10395   0.487E-02    0.114E-02
DAV:   8    -0.885673262765E+03    0.27313E-05   -0.12289E-05 10350   0.229E-02
   1 F= -.88567326E+03 E0= -.88562866E+03  d E =-.892062E-01
```

### The Fermi surface

Counting the electrons on the fine mesh at 300 K puts the Fermi level +6 meV from VASP's. The sheets are:

| Band | Share of the zone filled | States per eV and cell | Speed (10⁶ m/s) | Width (eV) |
| --- | --- | --- | --- | --- |
| 247 | 0.996 | 0.253 | 0.21 | 0.87 |
| 248 | 0.927 | 2.20 | 0.22 | 0.86 |
| 249 | 0.777 | 2.18 | 0.28 | 0.93 |
| 250 | 0.682 | 1.35 | 0.36 | 1.00 |
| 251 | 0.566 | 1.64 | 0.30 | 1.07 |
| 252 | 0.494 | 1.87 | 0.27 | 1.08 |
| 253 | 0.364 | 2.06 | 0.29 | 0.94 |
| 254 | 0.187 | 3.00 | 0.25 | 0.91 |
| 255 | 0.008 | 0.550 | 0.097 | 0.87 |

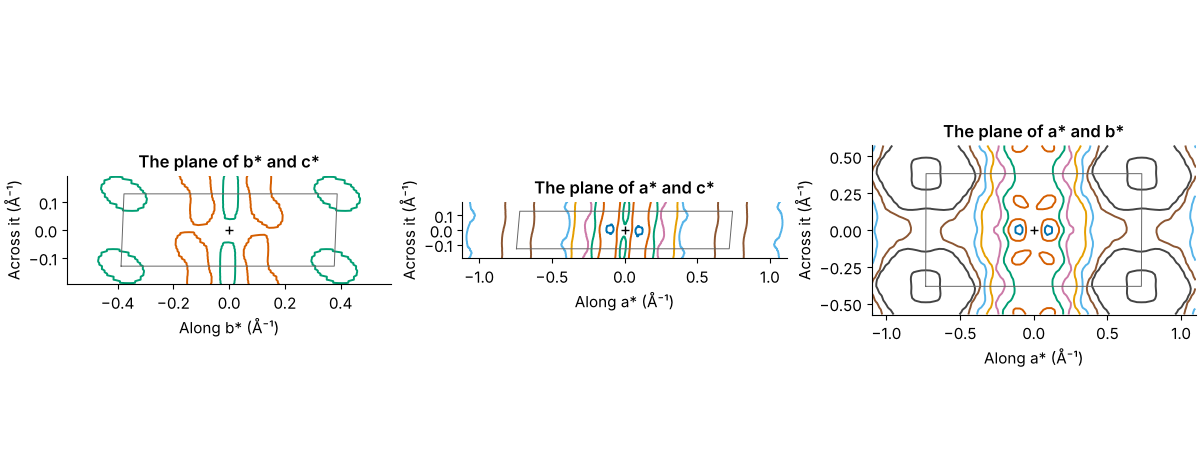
The Fermi surface of Ba3Ta4Ga13 (F1-4), cut by three planes through Γ, which the cross marks. The grey outline is one cell of the reciprocal lattice, whose a*, b* and c* lie along the Cartesian directions (0.09, 1.00, 0.00), (0.00, 0.00, 1.00) and (1.00, 0.00, 0.04). Colours tell neighbouring bands apart, and repeat.

### Conduction

With one time τ between collisions, σ/τ = e² ∑ vv (−∂f/∂E) over a unit volume. At 300 K, in 10¹⁹ S/(m s), it is:

```
    1.023     0.000    -0.009
    0.000    14.997     0.006
   -0.009     0.006     4.973
```

Each principal value gives a plasma energy ħ√(σ/τε₀). With one free path λ instead, σ/λ is the same sum with each term over its speed. In 10¹⁴ S/m² it is:

```
    0.449     0.000     0.019
    0.000     4.492     0.002
    0.019     0.002     1.927
```

9 bands cross the Fermi level, with 0.38 states per eV and atom and a root mean square speed of 0.27×10⁶ m/s. The unscreened plasma energies along the principal axes are 0.71, 1.6 and 2.7 eV. The product of the resistivity and the free path is 44×10⁻¹⁶ Ω m², the inverse of the mean σ/λ, which is for grains side by side.

| T (K) | Fermi level (meV) | States per eV and atom | σ/τ (S/(m s)) | σ/τ on the coarser mesh | S (μV/K) | S on the coarser mesh |
| --- | --- | --- | --- | --- | --- | --- |
| 300 | +6 | 0.378 | 7.00×10¹⁹ | 5.52×10¹⁹ | −9.5 | −2.0 |
| 600 | +10 | 0.382 | 6.83×10¹⁹ | 5.48×10¹⁹ | −14.8 | −4.5 |
| 900 | +14 | 0.383 | 6.75×10¹⁹ | 5.47×10¹⁹ | −15.6 | −4.8 |

### Limits

Two bands touch within 0.1 eV of the Fermi level. The Fourier series rounds that crossing, which tends to make the density of states too high and the speeds too low. Spin–orbit coupling, which is strong on Ta, may split bands and reshape the sheets. A mesh twice as coarse, on the same density, changes the mean σ/τ by 21%, and a Fourier series smooths the places where bands cross. Spin–orbit coupling is left out. The time between collisions wasn't calculated, since that needs the coupling to phonons, so no resistivity is predicted. One time for all carriers often gives a metal's Seebeck coefficient the wrong sign.
